# Simulated properties of Rb3SrCaCdCl9, polymorph F4 (part 7 of 7)

The nominal charges in Rb3SrCaCdCl9 are Rb +1, Sr +2, Ca +2, Cd +2 and Cl -1. A structure search gave the polymorphs and their orderings their names. “The learned potential” is the interatomic potential of that search. PET-MAD and PET-OMat are open learned potentials, and are named wherever they're used. These logs supplement a report on the compound, whose other calculations supply the inputs that aren't derived here.

F4-294, an ordering of polymorph F4, as relaxed in r²SCAN+rVV10 with no U, in fractional coordinates:
P1; a 10.451, b 12.120, c 16.546, α 82.1, β 71.6, γ 64.5
Rb 0.828 0.007 0.337
Rb 0.009 0.998 0.999
Rb 0.626 0.000 0.668
Rb 0.913 0.506 0.669
Rb 0.250 0.508 0.998
Rb 0.081 0.502 0.333
Rb 0.341 0.003 0.337
Rb 0.502 0.995 0.999
Rb 0.164 0.999 0.668
Rb 0.419 0.509 0.664
Rb 0.733 0.507 0.004
Rb 0.575 0.502 0.330
Sr 0.124 0.754 0.496
Sr 0.784 0.759 0.172
Sr 0.703 0.254 0.837
Sr 0.044 0.246 0.165
Ca 0.208 0.253 0.831
Ca 0.957 0.749 0.834
Ca 0.375 0.248 0.499
Ca 0.870 0.259 0.502
Cd 0.292 0.747 0.162
Cd 0.534 0.258 0.170
Cd 0.622 0.752 0.505
Cd 0.453 0.756 0.834
Cl 0.835 0.996 0.841
Cl 0.006 0.011 0.493
Cl 0.170 0.989 0.163
Cl 0.430 0.752 0.999
Cl 0.715 0.757 0.797
Cl 0.073 0.750 0.120
Cl 0.143 0.749 0.322
Cl 0.838 0.756 0.547
Cl 0.102 0.752 0.670
Cl 0.415 0.504 0.167
Cl 0.084 0.502 0.828
Cl 0.253 0.495 0.500
Cl 0.143 0.256 0.456
Cl 0.937 0.256 0.885
Cl 0.520 0.253 0.331
Cl 0.545 0.258 0.011
Cl 0.229 0.244 0.665
Cl 0.277 0.253 0.215
Cl 0.328 0.999 0.836
Cl 0.495 0.998 0.500
Cl 0.657 0.016 0.169
Cl 0.813 0.745 0.998
Cl 0.193 0.752 0.870
Cl 0.503 0.754 0.208
Cl 0.767 0.755 0.346
Cl 0.411 0.748 0.459
Cl 0.478 0.761 0.669
Cl 0.912 0.503 0.170
Cl 0.575 0.516 0.832
Cl 0.743 0.509 0.508
Cl 0.603 0.248 0.542
Cl 0.476 0.253 0.782
Cl 0.881 0.260 0.338
Cl 0.204 0.252 0.993
Cl 0.865 0.254 0.665
Cl 0.797 0.254 0.124
Rb has 8 Cl at 3.27–3.94 Å; Sr has 6 Cl at 2.80–2.86 Å; Ca has 6 Cl at 2.66–2.78 Å; Cd has 6 Cl at 2.58–2.70 Å.
By those neighbours, the Rb polyhedra share corners, edges and faces with one another and form a three-dimensional network; the Sr polyhedra share corners with one another and form isolated groups; the Ca polyhedra share corners with one another and form chains; the Cd polyhedra share corners with one another and form isolated groups. All the bonds between cations and anions together form a three-dimensional network.

A calculation below may use another cell or other axes, or relax the structure again.

## Dopants and hydrogen in polymorph F4 of Rb₃SrCaCdCl₉

### The set-up

A dopant is useful if it takes a site as an ion of another charge, and leaves its spare electron or hole in a band. For each of the crystal's ions, the ion of one charge more or less that is nearest to it in tabulated radius, from a list of common dopants, was tried where one was near enough. Hydrogen, which gets into most crystals, was put between the sites.

The supercell of 60 atoms, the settings of VASP's r²SCAN+rVV10, the formation energy and the crystal's chemical potentials are those of the native point defects. There the perfect cell's energy was −675.9502 eV, and HSE06's band edges gave E_v = −2.502 eV and a gap of 5.49 eV.

### The dopants' chemical potentials

Each dopant is as rich as it can be without forming its pure element, or one of a few of its binaries with the crystal's elements. Unlike the crystal's own competing phases, these keep their calculated energies. Its other compounds weren't calculated, and any that form first would raise its formation energy, so these values favour dissolving it. The transition levels don't depend on that. A substitute was tried ionised and neutral, and with one more carrier if the neutral one kept its first, since two carriers together can be cheaper than one.

VASP's last line for each pure dopant is this, with the cell that it's for.

```
Na1     1 F= -.32809312E+01 E0= -.32800876E+01  d E =-.168714E-02
Ag1     1 F= -.21045678E+02 E0= -.21044910E+02  d E =-.153641E-02
S32     1 F= -.25202777E+03 E0= -.25202777E+03  d E =-.457657E-12
La2     1 F= -.59029349E+02 E0= -.59020514E+02  d E =-.176698E-01
Y2      1 F= -.40087421E+02 E0= -.40079581E+02  d E =-.156800E-01
H2      1 F= -.67942095E+01 E0= -.67942095E+01  d E =-.125739E-33
```

So for each atom they have −3.2801 eV for Na, −21.0449 eV for Ag, −7.8759 eV for S, −29.5103 eV for La, −20.0398 eV for Y and −3.3971 eV for H.

For the binaries it printed these.

```
Na1Cl1      1 F= -.13319451E+02 E0= -.13319451E+02  d E =-.543993E-24
Ag1Cl1      1 F= -.28095902E+02 E0= -.28095902E+02  d E =-.227834E-31
Rb2S1       1 F= -.38721275E+02 E0= -.38721275E+02  d E =-.115616E-24
Rb2S2       1 F= -.47266006E+02 E0= -.47266006E+02  d E =-.381084E-15
Rb4S6       1 F= -.11132323E+03 E0= -.11132323E+03  d E =-.629185E-12
Sr1S1       1 F= -.27649597E+02 E0= -.27649597E+02  d E =-.857563E-48
Sr2S4       1 F= -.71014214E+02 E0= -.71014214E+02  d E =-.230792E-52
S1Ca1       1 F= -.19552838E+02 E0= -.19552838E+02  d E =-.990915E-62
Cd2S2       1 F= -.58236702E+02 E0= -.58236702E+02  d E =-.369985E-20
La2Cl6      1 F= -.11642226E+03 E0= -.11642226E+03  d E =-.772471E-22
Y2Cl6       1 F= -.95901073E+02 E0= -.95901073E+02  d E =-.246806E-12
Y4Cl6       1 F= -.13699693E+03 E0= -.13699693E+03  d E =-.133869E-24
Y2Cl2       1 F= -.58584683E+02 E0= -.58557671E+02  d E =-.540243E-01
Rb1H1       1 F= -.17577778E+02 E0= -.17577778E+02  d E =-.997167E-32
Sr4H8       1 F= -.94780007E+02 E0= -.94780007E+02  d E =-.226349E-12
H8Ca4       1 F= -.62520038E+02 E0= -.62520038E+02  d E =-.840011E-13
H2Cl2       1 F= -.20805412E+02 E0= -.20805412E+02  d E =-.170802E-24
```

A binary D_m X_n with a formation energy ΔH from the pure elements allows at most Δμ(D) = (ΔH − n Δμ(X))/m.

| Binary | ΔH (eV for its formula) | Most Δμ of the dopant, Cl-rich (eV) | Most Δμ of the dopant, Cl-poor (eV) |
|---|---|---|---|
| NaCl | −4.09 | −4.12 | −2.10 |
| AgCl | −1.10 | −1.13 | 0.88 |
| Rb₂S | −3.58 | 5.09 | 1.06 |
| RbS | −2.12 | 2.21 | 0.19 |
| Rb₂S₃ | −4.76 | 1.30 | −0.04 |
| SrS | −4.94 | 3.43 | −0.59 |
| SrS₂ | −4.92 | 1.73 | −0.29 |
| CaS | −4.93 | 3.19 | −0.84 |
| CdS | −1.52 | 2.48 | −1.55 |
| LaCl₃ | −10.85 | −10.93 | −4.89 |
| YCl₃ | −10.06 | −10.14 | −4.10 |
| Y₂Cl₃ | −10.57 | −5.33 | −2.31 |
| YCl | −3.29 | −3.32 | −1.30 |
| RbH | −0.55 | 3.79 | 1.77 |
| SrH₂ | −2.07 | 3.15 | 1.14 |
| CaH₂ | −2.08 | 3.01 | 1.00 |
| HCl | −1.06 | −1.08 | 0.93 |

The lowest limit counts, and the pure element's is 0.

| Dopant | Δμ, Cl-rich (eV) | Δμ, Cl-poor (eV) |
|---|---|---|
| Na | −4.12, by NaCl | −2.10, by NaCl |
| Ag | −1.13, by AgCl | 0.00, by Ag |
| S | 0.00, by S | −1.55, by CdS |
| La | −10.93, by LaCl₃ | −4.89, by LaCl₃ |
| Y | −10.14, by YCl₃ | −4.10, by YCl₃ |
| H | −1.08, by HCl | 0.00, by H |

### Choosing each dopant's site

Each was first relaxed on every distinct site, neutral, in the potential PET-MAD, which returned these energies in eV. A star marks a relaxation that hadn't ended. An element's distinct sites are numbered, and so are the voids between the atoms, the widest first.

| Dopant | Sites |
|---|---|
| Na-on-Ca substitute | Ca1 −235.104; Ca2 −235.159; Ca3 −235.147; Ca4 −235.057 |
| Ag-on-Sr substitute | Sr1 −234.467; Sr2 −234.493; Sr3 −234.397; Sr4 −234.423 |
| S-on-Cl substitute | Cl1 −238.508; Cl2 −238.494; Cl3 −238.736; Cl4 −238.921; Cl5 −238.768; Cl6 −238.739; Cl7 −238.676; Cl8 −238.752; Cl9 −238.402; Cl10 −238.862; Cl11 −238.529; Cl12 −238.494; Cl13 −238.381; Cl14 −238.375; Cl15 −238.699; Cl16 −238.625; Cl17 −238.434; Cl18 −238.659; Cl19 −238.852; Cl20 −238.800; Cl21 −238.711; Cl22 −238.419; Cl23 −238.756; Cl24 −238.793; Cl25 −238.685; Cl26 −238.787; Cl27 −238.933; Cl28 −238.421; Cl29 −238.773; Cl30 −238.738; Cl31 −238.425; Cl32 −238.366; Cl33 −238.359; Cl34 −238.364; Cl35 −238.332; Cl36 −238.692 |
| La-on-Ca substitute | Ca1 −242.563; Ca2 −242.601; Ca3 −242.624; Ca4 −242.612 |
| Y-on-Cd substitute | Cd1 −247.534; Cd2 −247.553; Cd3 −247.487; Cd4 −247.549 |
| Na-on-Cd substitute | Cd1 −240.267; Cd2 −240.190; Cd3 −240.285; Cd4 −240.380 |
| H interstitial | void 1 −239.660; void 2 −239.869; void 3 −239.896*; void 4 −239.883; void 5 −239.865*; void 6 −239.879*; void 7 −239.836; void 8 −239.891 |

Together these 64 relaxations took 2 min of wall time on 60 CPU cores.

### The dopants, one by one

Each cell's orbitals, correction and error bar are found as for the native defects.

#### The Na-on-Ca substitute, on site Ca2

##### Charge 0

VASP printed this energy after each step of the relaxation, in eV, and then these last iterations.

```
   1 F= -.66668335E+03 E0= -.66668001E+03  d E =-.669527E-02  mag=     1.0089
   1 F= -.66709552E+03 E0= -.66709228E+03  d E =-.667096E+03  mag=     1.0603
   2 F= -.66718084E+03 E0= -.66717710E+03  d E =-.667181E+03  mag=     1.5171
   3 F= -.66722816E+03 E0= -.66722507E+03  d E =-.667228E+03  mag=     1.1313
   4 F= -.66724132E+03 E0= -.66723798E+03  d E =-.667241E+03  mag=     1.1574
   5 F= -.66724712E+03 E0= -.66724364E+03  d E =-.667247E+03  mag=     0.5065
   6 F= -.66725359E+03 E0= -.66724971E+03  d E =-.667254E+03  mag=     0.4465
   7 F= -.66724461E+03 E0= -.66723925E+03  d E =-.667245E+03  mag=     0.0468
   1 F= -.66712139E+03 E0= -.66711858E+03  d E =-.562266E-02  mag=     1.0016
   1 F= -.66725895E+03 E0= -.66725539E+03  d E =-.711810E-02  mag=     1.0007
   1 F= -.66727522E+03 E0= -.66727213E+03  d E =-.617888E-02  mag=     1.0000
   1 F= -.66729865E+03 E0= -.66729720E+03  d E =-.290480E-02  mag=     1.0031
   1 F= -.66731310E+03 E0= -.66731165E+03  d E =-.289217E-02  mag=     0.9999
   1 F= -.66732595E+03 E0= -.66732465E+03  d E =-.260611E-02  mag=     1.0006

       N       E                     dE             d eps       ncg     rms          rms(c)
...
DAV:  10    -0.667331311936E+03    0.35583E-02   -0.28030E-02  1224   0.250E-01    0.363E-01
DAV:  11    -0.667328985932E+03    0.23260E-02   -0.53273E-03  1032   0.195E-01    0.266E-01
DAV:  12    -0.667326813034E+03    0.21729E-02   -0.47018E-03  1128   0.214E-01    0.231E-01
DAV:  13    -0.667325887289E+03    0.92575E-03   -0.46124E-03  1184   0.192E-01    0.128E-01
DAV:  14    -0.667325987706E+03   -0.10042E-03   -0.24967E-03  1008   0.104E-01    0.105E-01
DAV:  15    -0.667325954165E+03    0.33541E-04   -0.25210E-04   624   0.394E-02
   1 F= -.66732595E+03 E0= -.66732465E+03  d E =-.260611E-02  mag=     1.0006

  free  energy   TOTEN  =      -667.32595416 eV
  energy  without entropy=     -667.32334805  energy(sigma->0) =     -667.32465111
```

It started from PET-MAD's structure, with the bonds round one or two ions bent to hold the extra charge, slightly shaken. In 14 steps F fell by 0.64 eV, E0 ended at −667.3247 eV, and the largest force ended at 0.110 eV/Å. The cell's moment is 1.00 μB. The relaxation and the second sampling of k took 107 min of wall time on 16 CPU cores.

Its atoms are Na 1, Cl 2 to 37, Ca 38 to 40, Rb 41 to 52, Sr 53 to 56 and Cd 57 to 60. These are the relaxed atoms nearest to the defect, and any others that moved far or hold much spin, with the moments that VASP found in their spheres.

| Atom | From the defect (Å) | Offset x, y, z (Å) | Moved (Å) | Moment (μB) |
|---|---|---|---|---|
| Na1 (the defect's) | 0.00 | 0.00 0.00 0.00 | 0.08 | 0.00 |
| Cl10 | 2.61 | 0.57 −0.14 −2.54 | 0.25 | 0.07 |
| Cl23 | 2.61 | −0.44 0.00 2.58 | 0.15 | 0.03 |
| Cl2 | 2.70 | 0.06 2.70 0.00 | 0.14 | 0.04 |
| Cl12 | 2.73 | 0.00 −2.73 −0.04 | 0.10 | 0.07 |
| Cl6 | 2.74 | −2.69 0.11 −0.52 | 0.13 | 0.11 |
| Cl24 | 2.82 | 2.80 0.11 0.32 | 0.26 | 0.11 |
| Rb48 | 4.38 | −2.48 2.65 2.45 | 0.16 | 0.00 |
| Rb44 | 4.39 | −2.39 −2.64 −2.56 | 0.12 | 0.00 |
| Rb49 | 4.40 | 2.56 2.66 −2.39 | 0.26 | 0.00 |
| Rb45 | 4.42 | 2.66 −2.59 2.41 | 0.19 | 0.00 |
| Rb51 | 4.49 | −2.52 −2.61 2.63 | 0.12 | 0.00 |
| Rb42 | 4.54 | 2.64 2.65 2.58 | 0.17 | 0.00 |
| Rb50 | 4.65 | 2.76 −2.62 −2.67 | 0.03 | 0.00 |

VASP's levels round the last filled one were these, in eV.

```
 spin component 1
 k-point     1 :       0.2300   -0.1050   -0.1250
  band No.  band energies     occupation
    226      -2.1579      1.00000
    227      -2.1369      1.00000
    228      -2.1222      1.00000
    229      -2.1049      1.00000
    230      -2.0906      1.00000
    231      -2.0752      1.00000
    232       2.9261      0.00000
    233       3.2724      0.00000
    234       3.6810      0.00000
    235       4.0717      0.00000
    236       4.4672      0.00000
    237       4.7137      0.00000
 spin component 2
 k-point     1 :       0.2300   -0.1050   -0.1250
  band No.  band energies     occupation
    225      -2.1284      1.00000
    226      -2.1113      1.00000
    227      -2.0997      1.00000
    228      -2.0708      1.00000
    229      -2.0603      0.99998
    230      -2.0267      0.95659
    231      -1.9783      0.04343
    232       2.9407      0.00000
    233       3.2849      0.00000
    234       3.6966      0.00000
    235       4.0969      0.00000
    236       4.4731      0.00000
```

The mean potential at the atoms differs from the perfect cell's so that +0.082 eV is added to each, and the perfect cell's highest filled level, −1.996 eV, is taken away. The shares are from VASP's projections on the atoms.

| Spin | Band | Level (eV) | Filling | Atoms spanned | Largest shares |
|---|---|---|---|---|---|
| up | 231 | 0.00 | 1.00 | 13 | Cl17 16%, Cl37 14%, Cl35 10% |
| up | 232 | 5.00 | 0.00 | 9.5 | Cd57 23%, Cd60 16%, Cd58 13% |
| down | 230 | 0.05 | 0.96 | 14.8 | Cl12 13%, Cl10 13%, Cl23 12% |
| down | 231 | 0.10 | 0.04 | 15 | Cl6 13%, Cl24 13%, Cl12 9% |

The orbital that holds the hole, or part of it, spans 15 atoms and lies near the valence band's edge, so the hole has gone to the band. From this start the defect doesn't localise that carrier, so this isn't counted as a charge state of its own. The carrier is taken as free, which leaves out any weaker binding.

##### Charge −1

VASP printed this energy after each step of the relaxation, in eV, and then these last iterations.

```
   1 F= -.66896786E+03 E0= -.66896786E+03  d E =-.829903E-38
   1 F= -.66921767E+03 E0= -.66921767E+03  d E =-.669218E+03
   2 F= -.66925035E+03 E0= -.66925035E+03  d E =-.669250E+03
   3 F= -.66926611E+03 E0= -.66926611E+03  d E =-.669266E+03
   4 F= -.66927077E+03 E0= -.66927077E+03  d E =-.669271E+03
   5 F= -.66927365E+03 E0= -.66927365E+03  d E =-.669274E+03
   1 F= -.66927418E+03 E0= -.66927418E+03  d E =-.172112E-33

       N       E                     dE             d eps       ncg     rms          rms(c)
...
DAV:   2    -0.669311141747E+03    0.11277E+00   -0.32297E-01   512   0.126E+00    0.132E+00
DAV:   3    -0.669273860262E+03    0.37281E-01   -0.16597E-01   536   0.795E-01    0.412E-01
DAV:   4    -0.669274691094E+03   -0.83083E-03   -0.39268E-02   592   0.410E-01    0.491E-01
DAV:   5    -0.669274582348E+03    0.10875E-03   -0.24137E-03   552   0.113E-01    0.222E-01
DAV:   6    -0.669274285742E+03    0.29661E-03   -0.49665E-04   456   0.578E-02    0.102E-01
DAV:   7    -0.669274176039E+03    0.10970E-03   -0.48924E-04   432   0.729E-02
   1 F= -.66927418E+03 E0= -.66927418E+03  d E =-.172112E-33

  free  energy   TOTEN  =      -669.27417604 eV
  energy  without entropy=     -669.27417604  energy(sigma->0) =     -669.27417604
```

At this charge every ion could keep its nominal one. It started from the perfect crystal's positions, slightly shaken. In 7 steps F fell by 0.31 eV, E0 ended at −669.2742 eV, and the largest force ended at 0.023 eV/Å. Its electrons are even in number, and this run had no unpaired spins. The relaxation and the second sampling of k took 36 min of wall time on 16 CPU cores.

Its atoms are Na 1, Cl 2 to 37, Ca 38 to 40, Rb 41 to 52, Sr 53 to 56 and Cd 57 to 60. These are the relaxed atoms nearest to the defect, and any others that moved far.

| Atom | From the defect (Å) | Offset x, y, z (Å) | Moved (Å) |
|---|---|---|---|
| Na1 (the defect's) | 0.00 | 0.00 0.00 0.00 | 0.02 |
| Cl23 | 2.62 | −0.55 −0.03 2.56 | 0.12 |
| Cl10 | 2.64 | 0.53 0.01 −2.58 | 0.14 |
| Cl2 | 2.73 | 0.05 2.73 0.08 | 0.03 |
| Cl12 | 2.73 | 0.01 −2.73 −0.08 | 0.04 |
| Cl24 | 2.77 | 2.74 0.09 0.42 | 0.16 |
| Cl6 | 2.78 | −2.74 0.11 −0.48 | 0.13 |
| Rb49 | 4.32 | 2.52 2.64 −2.31 | 0.33 |
| Rb48 | 4.33 | −2.55 2.63 2.31 | 0.28 |
| Rb45 | 4.34 | 2.54 −2.55 2.42 | 0.20 |
| Rb44 | 4.37 | −2.48 −2.57 −2.50 | 0.17 |
| Rb50 | 4.46 | 2.61 −2.55 −2.56 | 0.16 |
| Rb51 | 4.46 | −2.64 −2.57 2.52 | 0.18 |
| Rb42 | 4.50 | 2.59 2.66 2.54 | 0.13 |

VASP's levels round the last filled one were these, in eV.

```
 k-point     1 :       0.2300   -0.1050   -0.1250
  band No.  band energies     occupation
    226      -2.0434      2.00000
    227      -2.0038      2.00000
    228      -1.9877      2.00000
    229      -1.9697      2.00000
    230      -1.9552      2.00000
    231      -1.8828      2.00000
    232       2.9531      0.00000
    233       3.2722      0.00000
    234       3.6817      0.00000
    235       4.1193      0.00000
    236       4.4459      0.00000
    237       4.6792      0.00000
```

The mean potential at the atoms differs from the perfect cell's so that +0.044 eV is added to each, and the perfect cell's highest filled level, −1.996 eV, is taken away. The shares are from VASP's projections on the atoms.

| Band | Level (eV) | Filling | Atoms spanned | Largest shares |
|---|---|---|---|---|
| 231 | 0.16 | 1.00 | 10.5 | Cl6 19%, Cl24 17%, Cd60 8% |
| 232 | 4.99 | 0.00 | 9.8 | Cd57 22%, Cd58 16%, Cd60 14% |

VASP's potentials at the atoms were these, in eV.

```
       1 -52.5880       2 -97.6095       3 -98.0739       4 -98.1075       5 -98.0923
       6 -97.8042       7 -98.1332       8 -98.0823       9 -98.1701      10 -97.5333
      11 -98.1122      12 -97.6308      13 -98.1163      14 -97.9512      15 -97.9978
      16 -98.0837      17 -98.0112      18 -97.9664      19 -98.0738      20 -98.0862
      21 -98.1182      22 -98.1394      23 -97.5609      24 -97.8037      25 -98.1755
      26 -98.1112      27 -98.2148      28 -98.1188      29 -98.0820      30 -98.1224
      31 -98.0833      32 -97.9708      33 -98.0092      34 -97.9835      35 -97.9572
      36 -97.9467      37 -98.0744      38 -52.3526      39 -52.5921      40 -52.5080
      41 -16.8222      42 -16.7537      43 -16.7664      44 -16.7605      45 -16.7406
      46 -16.7490      47 -16.8304      48 -16.7323      49 -16.6694      50 -16.7558
      51 -16.7338      52 -16.7765      53 -44.4204      54 -44.3956      55 -44.3569
      56 -44.4884      57 -46.4579      58 -46.4465      59 -46.4901      60 -46.3832
```

The point-charge model gives +0.153 eV for the images. Beyond 5.23 Å the 44 far atoms' potentials differ from the model's by +0.034 V, with a scatter of 0.033 V. So E_corr = 0.153 − (−1)(0.034) = +0.188 eV.

E_defect − E_perfect = −669.2742 − (−675.9502) = 6.676 eV.

With the second sampling of k the same atoms gave this.

```
   1 F= -.66926569E+03 E0= -.66926569E+03  d E =-.604454E-40
```

There the difference is −669.2657 − (−675.9436) = 6.678 eV. The error bar is √(0.002² + 0.033² + 0.002²), which is rounded to 0.04 eV.

Against the pure elements, with E_F = 0, E_f = 6.676 + (0.188) + (−6.751) − (−3.280) + (−1)(−2.502) = 5.89 ± 0.04 eV. It becomes 5.89 + (−8.11) − (−4.12) = 1.90 eV when Cl-rich and 5.89 + (−4.09) − (−2.10) = 3.91 eV when Cl-poor.

##### Its transition levels

Only charge −1 counts as a state of its own, so no level is found.

#### The Ag-on-Sr substitute, on site Sr2

##### Charge +1, with two parallel spins

VASP printed this energy after each step of the relaxation, in eV, and then these last iterations.

```
   1 F= -.67354076E+03 E0= -.67353889E+03  d E =-.374334E-02  mag=     2.0000
   1 F= -.67375325E+03 E0= -.67375325E+03  d E =-.673753E+03  mag=     2.0000
   2 F= -.67382843E+03 E0= -.67382843E+03  d E =-.673828E+03  mag=     2.0000
   3 F= -.67388627E+03 E0= -.67388627E+03  d E =-.673886E+03  mag=     2.0000
   4 F= -.67390482E+03 E0= -.67390482E+03  d E =-.673905E+03  mag=     2.0000
   5 F= -.67391156E+03 E0= -.67391156E+03  d E =-.673912E+03  mag=     2.0000
   6 F= -.67391355E+03 E0= -.67391355E+03  d E =-.673914E+03  mag=     2.0000
   7 F= -.67391534E+03 E0= -.67391534E+03  d E =-.673915E+03  mag=     2.0000
   1 F= -.67391618E+03 E0= -.67391618E+03  d E =-.815635E-14  mag=     2.0000

       N       E                     dE             d eps       ncg     rms          rms(c)
...
DAV:   6    -0.673920272465E+03    0.26156E-02   -0.17677E-03  1016   0.138E-01    0.194E-01
DAV:   7    -0.673917999000E+03    0.22735E-02   -0.20644E-03  1104   0.177E-01    0.102E-01
DAV:   8    -0.673917096892E+03    0.90211E-03   -0.17319E-03  1144   0.153E-01    0.123E-01
DAV:   9    -0.673916580331E+03    0.51656E-03   -0.18100E-03  1184   0.161E-01    0.697E-02
DAV:  10    -0.673916236264E+03    0.34407E-03   -0.69581E-04  1000   0.127E-01    0.707E-02
DAV:  11    -0.673916182608E+03    0.53655E-04   -0.76267E-04   952   0.733E-02
   1 F= -.67391618E+03 E0= -.67391618E+03  d E =-.815635E-14  mag=     2.0000

  free  energy   TOTEN  =      -673.91618261 eV
  energy  without entropy=     -673.91618261  energy(sigma->0) =     -673.91618261
```

It has 2 holes more than the nominal charges would give. It started from the neutral state's atoms. In 9 steps F fell by 0.38 eV, E0 ended at −673.9162 eV, and the largest force ended at 0.022 eV/Å. The cell's moment was held at 2.00 μB. The relaxation and the second sampling of k took 25 min of wall time on 16 CPU cores.

Its atoms are Cl 1 to 36, Ca 37 to 40, Rb 41 to 52, Sr 53 to 55, Ag 56 and Cd 57 to 60. These are the relaxed atoms nearest to the defect, and any others that moved far or hold much spin, with the moments that VASP found in their spheres.

| Atom | From the defect (Å) | Offset x, y, z (Å) | Moved (Å) | Moment (μB) |
|---|---|---|---|---|
| Ag56 (the defect's) | 0.00 | 0.00 0.00 0.00 | 0.05 | 0.57 |
| Cl25 | 2.50 | 0.52 0.05 2.44 | 0.37 | 0.19 |
| Cl21 | 2.51 | −0.02 2.51 −0.06 | 0.33 | 0.21 |
| Cl22 | 2.52 | −0.53 −0.09 −2.46 | 0.28 | 0.14 |
| Cl6 | 2.54 | 2.48 −0.02 −0.52 | 0.33 | 0.17 |
| Cl28 | 2.55 | 0.02 −2.55 0.04 | 0.23 | 0.13 |
| Cl24 | 2.55 | −2.51 −0.02 0.47 | 0.31 | 0.16 |
| Rb47 | 4.44 | −2.43 2.69 2.56 | 0.10 | 0.00 |
| Rb42 | 4.52 | 2.58 2.62 −2.63 | 0.12 | 0.00 |
| Rb46 | 4.54 | 2.57 −2.69 2.61 | 0.11 | 0.00 |
| Rb48 | 4.56 | −2.65 2.57 −2.68 | 0.05 | 0.00 |
| Rb41 | 4.57 | 2.65 2.68 2.59 | 0.09 | 0.00 |
| Rb52 | 4.61 | −2.68 −2.76 2.53 | 0.02 | 0.00 |
| Rb45 | 4.61 | 2.70 −2.68 −2.61 | 0.11 | 0.00 |
| Cl8 | 6.11 | 2.46 −0.01 5.59 | 0.33 | 0.01 |

VASP's levels round the last filled one were these, in eV.

```
 spin component 1
 k-point     1 :       0.2300   -0.1050   -0.1250
  band No.  band energies     occupation
    228      -2.0219      1.00000
    229      -2.0158      1.00000
    230      -1.9990      1.00000
    231      -1.9691      1.00000
    232      -1.9050      1.00000
    233      -1.8651      1.00000
    234       2.6876      0.00000
    235       3.1478      0.00000
    236       3.4547      0.00000
    237       3.9343      0.00000
    238       4.5055      0.00000
    239       4.7228      0.00000
 spin component 2
 k-point     1 :       0.2300   -0.1050   -0.1250
  band No.  band energies     occupation
    226      -2.0624      1.00000
    227      -2.0393      1.00000
    228      -2.0189      1.00000
    229      -2.0128      1.00000
    230      -1.9914      1.00000
    231      -1.9668      1.00000
    232      -1.1793      0.00000
    233      -1.1051      0.00000
    234       2.7070      0.00000
    235       3.1656      0.00000
    236       3.4744      0.00000
    237       3.9608      0.00000
```

The mean potential at the atoms differs from the perfect cell's so that +0.065 eV is added to each, and the perfect cell's highest filled level, −1.996 eV, is taken away. The shares are from VASP's projections on the atoms.

| Spin | Band | Level (eV) | Filling | Atoms spanned | Largest shares |
|---|---|---|---|---|---|
| up | 232 | 0.16 | 1.00 | 8.7 | Ag56 24%, Cl6 13%, Cl24 13% |
| up | 233 | 0.20 | 1.00 | 8 | Ag56 26%, Cl25 16%, Cl22 12% |
| up | 234 | 4.75 | 0.00 | 9.1 | Cd57 25%, Cd60 15%, Cd58 11% |
| down | 231 | 0.09 | 1.00 | 8.4 | Cl13 24%, Cl17 17%, Cl18 9% |
| down | 232 | 0.88 | 0.00 | 5.1 | Ag56 36%, Cl6 17%, Cl24 16% |
| down | 233 | 0.96 | 0.00 | 4.8 | Ag56 37%, Cl25 15%, Cl21 15% |
| down | 234 | 4.77 | 0.00 | 9.5 | Cd57 24%, Cd60 15%, Cd58 11% |

VASP's potentials at the atoms were these, in eV.

```
       1 -97.9090       2 -97.8428       3 -98.1598       4 -98.2851       5 -98.1122
       6 -98.5687       7 -98.2969       8 -98.3009       9 -98.0016      10 -98.2065
      11 -97.8828      12 -97.9227      13 -97.6826      14 -97.7614      15 -98.0499
      16 -98.0168      17 -97.7637      18 -98.0654      19 -98.0126      20 -98.0380
      21 -98.5336      22 -98.5310      23 -98.0420      24 -98.5537      25 -98.5695
      26 -98.2171      27 -98.1333      28 -98.4879      29 -98.0468      30 -97.9950
      31 -97.7081      32 -97.7657      33 -97.7843      34 -97.7903      35 -97.7447
      36 -98.0795      37 -52.3098      38 -52.5767      39 -52.4304      40 -52.2901
      41 -16.6039      42 -16.5315      43 -16.6251      44 -16.6658      45 -16.6189
      46 -16.5904      47 -16.5390      48 -16.5889      49 -16.6028      50 -16.6060
      51 -16.6413      52 -16.5824      53 -44.4707      54 -44.3174      55 -44.5808
      56 -85.1238      57 -46.7726      58 -46.5377      59 -46.5772      60 -46.4857
```

The point-charge model gives +0.153 eV for the images. Beyond 5.23 Å the 42 far atoms' potentials differ from the model's by +0.065 V, with a scatter of 0.090 V. So E_corr = 0.153 − (+1)(0.065) = +0.088 eV.

E_defect − E_perfect = −673.9162 − (−675.9502) = 2.034 eV.

With the second sampling of k the same atoms gave this.

```
   1 F= -.67387107E+03 E0= -.67387107E+03  d E =-.219429E-29  mag=     2.0000
```

There the difference is −673.8711 − (−675.9436) = 2.073 eV. The error bar is √(0.039² + 0.090² + 0.001²), which is rounded to 0.10 eV.

Against the pure elements, with E_F = 0, E_f = 2.034 + (0.088) + (−14.832) − (−21.045) + (+1)(−2.502) = 5.83 ± 0.10 eV. It becomes 5.83 + (−8.37) − (−1.13) = −1.41 eV when Cl-rich and 5.83 + (−4.35) − (0.00) = 1.49 eV when Cl-poor.

##### Charge +1, another start

VASP printed this energy after each step of the relaxation, in eV, and then these last iterations.

```
   1 F= -.67347311E+03 E0= -.67347288E+03  d E =-.453094E-03
   1 F= -.67364439E+03 E0= -.67364439E+03  d E =-.673644E+03
   2 F= -.67371209E+03 E0= -.67371209E+03  d E =-.673712E+03
   3 F= -.67373212E+03 E0= -.67373212E+03  d E =-.673732E+03
   4 F= -.67374397E+03 E0= -.67374397E+03  d E =-.673744E+03
   5 F= -.67374963E+03 E0= -.67374963E+03  d E =-.673750E+03
   6 F= -.67375366E+03 E0= -.67375366E+03  d E =-.673754E+03
   7 F= -.67375660E+03 E0= -.67375660E+03  d E =-.673757E+03
   8 F= -.67375911E+03 E0= -.67375911E+03  d E =-.673759E+03
   9 F= -.67376283E+03 E0= -.67376283E+03  d E =-.673763E+03
  10 F= -.67376666E+03 E0= -.67376666E+03  d E =-.673767E+03
  11 F= -.67377154E+03 E0= -.67377154E+03  d E =-.673772E+03
  12 F= -.67376103E+03 E0= -.67376103E+03  d E =-.673761E+03
  13 F= -.67377980E+03 E0= -.67377980E+03  d E =-.673780E+03
  14 F= -.67378361E+03 E0= -.67378361E+03  d E =-.673784E+03
  15 F= -.67378775E+03 E0= -.67378775E+03  d E =-.673788E+03
  16 F= -.67379032E+03 E0= -.67379032E+03  d E =-.673790E+03
  17 F= -.67379279E+03 E0= -.67379279E+03  d E =-.673793E+03
   1 F= -.67379361E+03 E0= -.67379361E+03  d E =-.808568E-14
   1 F= -.67372717E+03 E0= -.67372714E+03  d E =-.495051E-04
   1 F= -.67379408E+03 E0= -.67379408E+03  d E =-.211757E-12

       N       E                     dE             d eps       ncg     rms          rms(c)
...
DAV:   8    -0.673796883546E+03    0.94112E-02   -0.67099E-02   512   0.591E-01    0.129E+00
DAV:   9    -0.673796550440E+03    0.33311E-03   -0.21233E-02   584   0.266E-01    0.402E-01
DAV:  10    -0.673795461338E+03    0.10891E-02   -0.32274E-03   624   0.169E-01    0.210E-01
DAV:  11    -0.673794354582E+03    0.11068E-02   -0.29506E-03   616   0.214E-01    0.125E-01
DAV:  12    -0.673794053910E+03    0.30067E-03   -0.31038E-03   584   0.166E-01    0.835E-02
DAV:  13    -0.673794083855E+03   -0.29944E-04   -0.11149E-03   456   0.728E-02
   1 F= -.67379408E+03 E0= -.67379408E+03  d E =-.211757E-12

  free  energy   TOTEN  =      -673.79408385 eV
  energy  without entropy=     -673.79408385  energy(sigma->0) =     -673.79408385
```

It has 2 holes more than the nominal charges would give. It started from the neutral state's atoms. In 21 steps F fell by 0.32 eV, E0 ended at −673.7941 eV, and the largest force ended at 0.030 eV/Å. Its electrons are even in number, and this run had no unpaired spins. The relaxation and the second sampling of k took 31 min of wall time on 16 CPU cores.

Its atoms are Cl 1 to 36, Ca 37 to 40, Rb 41 to 52, Sr 53 to 55, Ag 56 and Cd 57 to 60. These are the relaxed atoms nearest to the defect, and any others that moved far.

| Atom | From the defect (Å) | Offset x, y, z (Å) | Moved (Å) |
|---|---|---|---|
| Ag56 (the defect's) | 0.00 | 0.00 0.00 0.00 | 0.12 |
| Cl25 | 2.34 | 0.43 0.15 2.29 | 0.63 |
| Cl21 | 2.36 | −0.01 2.36 −0.13 | 0.52 |
| Cl22 | 2.38 | −0.55 −0.14 −2.31 | 0.33 |
| Cl28 | 2.40 | 0.04 −2.40 0.14 | 0.37 |
| Cl6 | 2.82 | 2.76 −0.02 −0.60 | 0.12 |
| Cl24 | 2.84 | −2.78 −0.03 0.56 | 0.13 |
| Rb47 | 4.44 | −2.46 2.67 2.55 | 0.17 |
| Rb48 | 4.54 | −2.67 2.61 −2.58 | 0.07 |
| Rb46 | 4.58 | 2.54 −2.66 2.73 | 0.15 |
| Rb42 | 4.58 | 2.75 2.61 −2.58 | 0.07 |
| Rb41 | 4.60 | 2.72 2.71 2.53 | 0.20 |
| Rb51 | 4.63 | −2.75 −2.72 −2.55 | 0.04 |
| Rb45 | 4.65 | 2.85 −2.66 −2.54 | 0.21 |
| Cl8 | 6.16 | 2.43 −0.08 5.66 | 0.36 |

VASP's levels round the last filled one were these, in eV.

```
 k-point     1 :       0.2300   -0.1050   -0.1250
  band No.  band energies     occupation
    227      -2.0184      2.00000
    228      -2.0140      2.00000
    229      -1.9884      2.00000
    230      -1.9492      2.00000
    231      -1.8495      2.00000
    232      -1.5135      2.00000
    233      -1.3067      0.00000
    234       2.8844      0.00000
    235       3.2048      0.00000
    236       3.5157      0.00000
    237       4.0995      0.00000
    238       4.5007      0.00000
```

The mean potential at the atoms differs from the perfect cell's so that +0.058 eV is added to each, and the perfect cell's highest filled level, −1.996 eV, is taken away. The shares are from VASP's projections on the atoms.

| Band | Level (eV) | Filling | Atoms spanned | Largest shares |
|---|---|---|---|---|
| 230 | 0.11 | 1.00 | 4.5 | Cl24 37%, Cl6 23%, Cl10 14% |
| 231 | 0.20 | 1.00 | 5 | Cl6 32%, Cl24 27%, Cl4 11% |
| 232 | 0.54 | 1.00 | 7 | Cl6 22%, Cl24 21%, Ag56 16% |
| 233 | 0.75 | 0.00 | 4.6 | Ag56 37%, Cl25 16%, Cl21 16% |

VASP's potentials at the atoms were these, in eV.

```
       1 -97.9466       2 -97.8502       3 -97.9981       4 -97.9881       5 -98.0683
       6 -97.6981       7 -97.8925       8 -98.2944       9 -98.0155      10 -98.0716
      11 -97.9193      12 -97.9190      13 -97.7055      14 -97.7848      15 -98.0979
      16 -98.0748      17 -97.7903      18 -98.0770      19 -97.9778      20 -98.1010
      21 -99.0785      22 -99.1292      23 -97.9892      24 -97.6913      25 -99.1240
      26 -98.2758      27 -98.2357      28 -99.0762      29 -98.0130      30 -98.0480
      31 -97.7102      32 -97.7900      33 -97.8309      34 -97.8271      35 -97.7730
      36 -98.1053      37 -52.3283      38 -52.6631      39 -52.4889      40 -52.3431
      41 -16.5937      42 -16.4515      43 -16.6485      44 -16.6534      45 -16.5421
      46 -16.6094      47 -16.5313      48 -16.5650      49 -16.6450      50 -16.6195
      51 -16.6542      52 -16.5441      53 -44.4406      54 -44.3556      55 -44.6315
      56 -85.4220      57 -46.1570      58 -46.5246      59 -46.6608      60 -46.4042
```

The point-charge model gives +0.153 eV for the images. Beyond 5.23 Å the 41 far atoms' potentials differ from the model's by +0.065 V, with a scatter of 0.102 V. So E_corr = 0.153 − (+1)(0.065) = +0.088 eV.

E_defect − E_perfect = −673.7941 − (−675.9502) = 2.156 eV.

With the second sampling of k the same atoms gave this.

```
   1 F= -.67377453E+03 E0= -.67377453E+03  d E =-.567591E-12
```

There the difference is −673.7745 − (−675.9436) = 2.169 eV. The error bar is √(0.013² + 0.102² + 0.001²), which is rounded to 0.10 eV.

Against the pure elements, with E_F = 0, E_f = 2.156 + (0.088) + (−14.832) − (−21.045) + (+1)(−2.502) = 5.96 ± 0.10 eV. It becomes 5.96 + (−8.37) − (−1.13) = −1.29 eV when Cl-rich and 5.96 + (−4.35) − (0.00) = 1.61 eV when Cl-poor. The first start shown for this charge has a formation energy lower by 0.122 eV, and that one counts.

##### Charge 0

VASP printed this energy after each step of the relaxation, in eV, and then these last iterations.

```
   1 F= -.67363711E+03 E0= -.67363705E+03  d E =-.132976E-03  mag=     1.0001
   1 F= -.67474435E+03 E0= -.67474419E+03  d E =-.674744E+03  mag=     1.0064
   2 F= -.67504042E+03 E0= -.67504042E+03  d E =-.675040E+03  mag=     0.9996
   3 F= -.67512499E+03 E0= -.67512499E+03  d E =-.675125E+03  mag=     1.0037
   4 F= -.67516205E+03 E0= -.67516205E+03  d E =-.675162E+03  mag=     0.9955
   5 F= -.67517072E+03 E0= -.67517072E+03  d E =-.675171E+03  mag=     0.9998
   6 F= -.67517628E+03 E0= -.67517628E+03  d E =-.675176E+03  mag=     0.9992
   7 F= -.67517822E+03 E0= -.67517822E+03  d E =-.675178E+03  mag=     0.9988
   8 F= -.67517947E+03 E0= -.67517947E+03  d E =-.675179E+03  mag=     0.9995
   9 F= -.67518057E+03 E0= -.67518057E+03  d E =-.675181E+03  mag=     0.9993
  10 F= -.67518164E+03 E0= -.67518164E+03  d E =-.675182E+03  mag=     0.9997
   1 F= -.67518144E+03 E0= -.67518144E+03  d E =-.100255E-19  mag=     1.0000

       N       E                     dE             d eps       ncg     rms          rms(c)
...
DAV:   7    -0.675182904235E+03    0.24721E-02   -0.20026E-03  1136   0.244E-01    0.111E-01
DAV:   8    -0.675182089145E+03    0.81509E-03   -0.22374E-03  1152   0.172E-01    0.137E-01
DAV:   9    -0.675181926733E+03    0.16241E-03   -0.27412E-03  1096   0.137E-01    0.107E-01
DAV:  10    -0.675181747801E+03    0.17893E-03   -0.46249E-04   776   0.598E-02    0.995E-02
DAV:  11    -0.675181473383E+03    0.27442E-03   -0.35055E-04   768   0.995E-02    0.421E-02
DAV:  12    -0.675181440070E+03    0.33313E-04   -0.54355E-04   864   0.683E-02
   1 F= -.67518144E+03 E0= -.67518144E+03  d E =-.100255E-19  mag=     1.0000

  free  energy   TOTEN  =      -675.18144007 eV
  energy  without entropy=     -675.18144007  energy(sigma->0) =     -675.18144007
```

It has 1 hole more than the nominal charges would give. It started from PET-MAD's structure, with the bonds round one or two ions bent to hold the extra charge, slightly shaken. In 12 steps F fell by 1.54 eV, E0 ended at −675.1814 eV, and the largest force ended at 0.024 eV/Å. The cell's moment is 1.00 μB. The relaxation and the second sampling of k took 25 min of wall time on 16 CPU cores.

Its atoms are Cl 1 to 36, Ca 37 to 40, Rb 41 to 52, Sr 53 to 55, Ag 56 and Cd 57 to 60. These are the relaxed atoms nearest to the defect, and any others that moved far or hold much spin, with the moments that VASP found in their spheres.

| Atom | From the defect (Å) | Offset x, y, z (Å) | Moved (Å) | Moment (μB) |
|---|---|---|---|---|
| Ag56 (the defect's) | 0.00 | 0.00 0.00 0.00 | 0.03 | 0.38 |
| Cl25 | 2.45 | 0.46 0.01 2.41 | 0.42 | 0.14 |
| Cl22 | 2.48 | −0.44 −0.07 −2.43 | 0.37 | 0.11 |
| Cl28 | 2.64 | −0.02 −2.64 −0.01 | 0.15 | 0.07 |
| Cl21 | 2.65 | −0.01 2.65 −0.04 | 0.17 | 0.07 |
| Cl6 | 2.73 | 2.67 −0.07 −0.56 | 0.22 | 0.02 |
| Cl24 | 2.75 | −2.72 −0.04 0.37 | 0.24 | 0.02 |
| Rb41 | 4.36 | 2.60 2.62 2.31 | 0.32 | 0.00 |
| Rb48 | 4.36 | −2.60 2.54 −2.41 | 0.28 | 0.00 |
| Rb47 | 4.37 | −2.47 2.59 2.50 | 0.15 | 0.00 |
| Rb46 | 4.46 | 2.55 −2.70 2.46 | 0.15 | 0.00 |
| Rb42 | 4.47 | 2.59 2.55 −2.61 | 0.14 | 0.00 |
| Rb52 | 4.51 | −2.68 −2.73 2.39 | 0.14 | 0.00 |
| Rb51 | 4.56 | −2.67 −2.68 −2.54 | 0.12 | 0.00 |

VASP's levels round the last filled one were these, in eV.

```
 spin component 1
 k-point     1 :       0.2300   -0.1050   -0.1250
  band No.  band energies     occupation
    228      -2.0272      1.00000
    229      -2.0098      1.00000
    230      -1.9971      1.00000
    231      -1.9830      1.00000
    232      -1.5444      1.00000
    233      -1.4263      1.00000
    234       2.8231      0.00000
    235       3.1952      0.00000
    236       3.5293      0.00000
    237       4.0671      0.00000
    238       4.4682      0.00000
    239       4.6742      0.00000
 spin component 2
 k-point     1 :       0.2300   -0.1050   -0.1250
  band No.  band energies     occupation
    227      -2.0455      1.00000
    228      -2.0186      1.00000
    229      -2.0053      1.00000
    230      -1.9873      1.00000
    231      -1.9631      1.00000
    232      -1.2882      1.00000
    233      -0.8722      0.00000
    234       2.8324      0.00000
    235       3.2140      0.00000
    236       3.5385      0.00000
    237       4.0879      0.00000
    238       4.4738      0.00000
```

The mean potential at the atoms differs from the perfect cell's so that +0.036 eV is added to each, and the perfect cell's highest filled level, −1.996 eV, is taken away. The shares are from VASP's projections on the atoms.

| Spin | Band | Level (eV) | Filling | Atoms spanned | Largest shares |
|---|---|---|---|---|---|
| up | 232 | 0.49 | 1.00 | 5.7 | Ag56 34%, Cl21 15%, Cl28 12% |
| up | 233 | 0.61 | 1.00 | 6.6 | Ag56 29%, Cl6 17%, Cl24 15% |
| up | 234 | 4.85 | 0.00 | 11.3 | Cd60 19%, Cd59 16%, Cd57 12% |
| down | 232 | 0.74 | 1.00 | 5.5 | Ag56 34%, Cl6 16%, Cl24 14% |
| down | 233 | 1.16 | 0.00 | 3.9 | Ag56 46%, Cl25 14%, Cl22 11% |

E_defect − E_perfect = −675.1814 − (−675.9502) = 0.769 eV.

With the second sampling of k the same atoms gave this.

```
   1 F= -.67515554E+03 E0= -.67515554E+03  d E =-.306647E-12  mag=     1.0000
```

There the difference is −675.1555 − (−675.9436) = 0.788 eV. The error bar is √(0.019² + 0.001²), which is rounded to 0.02 eV.

Against the pure elements, with E_F = 0, E_f = 0.769 + (−14.832) − (−21.045) = 6.98 ± 0.02 eV. It becomes 6.98 + (−8.37) − (−1.13) = −0.26 eV when Cl-rich and 6.98 + (−4.35) − (0.00) = 2.63 eV when Cl-poor.

##### Charge −1

VASP printed this energy after each step of the relaxation, in eV, and then these last iterations.

```
   1 F= -.67552943E+03 E0= -.67552943E+03  d E =-.207920E-29
   1 F= -.67587652E+03 E0= -.67587652E+03  d E =-.675877E+03
   2 F= -.67595033E+03 E0= -.67595033E+03  d E =-.675950E+03
   3 F= -.67597933E+03 E0= -.67597933E+03  d E =-.675979E+03
   4 F= -.67598597E+03 E0= -.67598597E+03  d E =-.675986E+03
   1 F= -.67598850E+03 E0= -.67598850E+03  d E =-.347928E-27

       N       E                     dE             d eps       ncg     rms          rms(c)
...
DAV:   4    -0.675992113661E+03    0.52654E-02   -0.15649E-01   536   0.842E-01    0.722E-01
DAV:   5    -0.675991021601E+03    0.10921E-02   -0.21980E-02   544   0.329E-01    0.458E-01
DAV:   6    -0.675989760927E+03    0.12607E-02   -0.21426E-03   552   0.111E-01    0.225E-01
DAV:   7    -0.675988605074E+03    0.11559E-02   -0.20038E-03   512   0.162E-01    0.100E-01
DAV:   8    -0.675988470260E+03    0.13481E-03   -0.11833E-03   560   0.951E-02    0.130E-01
DAV:   9    -0.675988497249E+03   -0.26988E-04   -0.74221E-04   464   0.475E-02
   1 F= -.67598850E+03 E0= -.67598850E+03  d E =-.347928E-27

  free  energy   TOTEN  =      -675.98849725 eV
  energy  without entropy=     -675.98849725  energy(sigma->0) =     -675.98849725
```

At this charge every ion could keep its nominal one. It started from the perfect crystal's positions, slightly shaken. In 6 steps F fell by 0.46 eV, E0 ended at −675.9885 eV, and the largest force ended at 0.022 eV/Å. Its electrons are even in number, and this run had no unpaired spins. The relaxation and the second sampling of k took 10 min of wall time on 16 CPU cores.

Its atoms are Cl 1 to 36, Ca 37 to 40, Rb 41 to 52, Sr 53 to 55, Ag 56 and Cd 57 to 60. These are the relaxed atoms nearest to the defect, and any others that moved far.

| Atom | From the defect (Å) | Offset x, y, z (Å) | Moved (Å) |
|---|---|---|---|
| Ag56 (the defect's) | 0.00 | 0.00 0.00 0.00 | 0.01 |
| Cl22 | 2.67 | −0.42 −0.12 −2.64 | 0.27 |
| Cl25 | 2.68 | 0.48 −0.01 2.63 | 0.25 |
| Cl6 | 2.73 | 2.68 −0.07 −0.52 | 0.27 |
| Cl28 | 2.74 | −0.03 −2.74 −0.04 | 0.07 |
| Cl21 | 2.75 | 0.02 2.75 −0.05 | 0.06 |
| Cl24 | 2.76 | −2.74 −0.05 0.29 | 0.30 |
| Rb47 | 4.23 | −2.33 2.51 2.49 | 0.26 |
| Rb48 | 4.24 | −2.53 2.47 −2.35 | 0.37 |
| Rb41 | 4.28 | 2.56 2.59 2.24 | 0.39 |
| Rb46 | 4.36 | 2.49 −2.68 2.38 | 0.24 |
| Rb42 | 4.40 | 2.51 2.50 −2.61 | 0.23 |
| Rb52 | 4.41 | −2.60 −2.68 2.35 | 0.22 |
| Rb51 | 4.44 | −2.61 −2.62 −2.45 | 0.25 |

VASP's levels round the last filled one were these, in eV.

```
 k-point     1 :       0.2300   -0.1050   -0.1250
  band No.  band energies     occupation
    228      -1.9358      2.00000
    229      -1.6650      2.00000
    230      -1.6322      2.00000
    231      -1.5935      2.00000
    232      -0.7305      2.00000
    233      -0.6122      2.00000
    234       2.8456      0.00000
    235       3.2654      0.00000
    236       3.6287      0.00000
    237       4.1436      0.00000
    238       4.4451      0.00000
    239       4.7010      0.00000
```

The mean potential at the atoms differs from the perfect cell's so that +0.015 eV is added to each, and the perfect cell's highest filled level, −1.996 eV, is taken away. The shares are from VASP's projections on the atoms.

| Band | Level (eV) | Filling | Atoms spanned | Largest shares |
|---|---|---|---|---|
| 229 | 0.35 | 1.00 | 1.9 | Ag56 72%, Cl6 8%, Cl24 6% |
| 230 | 0.38 | 1.00 | 1.8 | Ag56 74%, Cl25 8%, Cl22 7% |
| 231 | 0.42 | 1.00 | 2.2 | Ag56 67%, Cl25 9%, Cl6 6% |
| 232 | 1.28 | 1.00 | 2.5 | Ag56 61%, Cl6 9%, Cl24 7% |
| 233 | 1.40 | 1.00 | 2.5 | Ag56 62%, Cl22 10%, Cl25 9% |
| 234 | 4.86 | 0.00 | 11.4 | Cd60 19%, Cd57 15%, Cd59 11% |

VASP's potentials at the atoms were these, in eV.

```
       1 -98.0221       2 -97.9689       3 -98.0012       4 -98.0849       5 -98.1242
       6 -97.8204       7 -98.0366       8 -98.2286       9 -98.0367      10 -97.9848
      11 -98.0189      12 -98.0208      13 -97.8165      14 -97.9208      15 -97.9669
      16 -97.9394      17 -97.9525      18 -98.0040      19 -98.1058      20 -98.0885
      21 -97.8307      22 -97.7183      23 -98.0539      24 -97.8833      25 -97.8782
      26 -98.1836      27 -98.1275      28 -97.7109      29 -98.1117      30 -98.0482
      31 -97.8585      32 -97.9347      33 -97.8548      34 -97.8733      35 -97.9311
      36 -98.0098      37 -52.4940      38 -52.4461      39 -52.5475      40 -52.4505
      41 -16.6951      42 -16.6891      43 -16.7739      44 -16.7817      45 -16.6927
      46 -16.6847      47 -16.7148      48 -16.6731      49 -16.7332      50 -16.7436
      51 -16.6909      52 -16.7016      53 -44.4314      54 -44.4694      55 -44.3407
      56 -81.5826      57 -46.3003      58 -46.3080      59 -46.4530      60 -46.5109
```

The point-charge model gives +0.153 eV for the images. Beyond 5.23 Å the 43 far atoms' potentials differ from the model's by −0.008 V, with a scatter of 0.052 V. So E_corr = 0.153 − (−1)(−0.008) = +0.145 eV.

E_defect − E_perfect = −675.9885 − (−675.9502) = −0.038 eV.

With the second sampling of k the same atoms gave this.

```
   1 F= -.67596039E+03 E0= -.67596039E+03  d E =-.354832E-35
```

There the difference is −675.9604 − (−675.9436) = −0.017 eV. The error bar is √(0.022² + 0.052² + 0.002²), which is rounded to 0.06 eV.

Against the pure elements, with E_F = 0, E_f = −0.038 + (0.145) + (−14.832) − (−21.045) + (−1)(−2.502) = 8.82 ± 0.06 eV. It becomes 8.82 + (−8.37) − (−1.13) = 1.58 eV when Cl-rich and 8.82 + (−4.35) − (0.00) = 4.47 eV when Cl-poor.

##### Its transition levels

Its lowest states cross where E_F = (6.98 − (5.83))/1 = 1.15 eV, from +1 to 0 and E_F = (8.82 − (6.98))/1 = 1.84 eV, from 0 to −1.

#### The S-on-Cl substitute, on site Cl27

##### Charge +1

VASP printed this energy after each step of the relaxation, in eV, and then these last iterations.

```
   1 F= -.67281999E+03 E0= -.67280635E+03  d E =-.272654E-01
   1 F= -.67292119E+03 E0= -.67290770E+03  d E =-.672921E+03
   2 F= -.67296688E+03 E0= -.67295362E+03  d E =-.672967E+03
   3 F= -.67298021E+03 E0= -.67296773E+03  d E =-.672980E+03
   4 F= -.67301897E+03 E0= -.67300889E+03  d E =-.673019E+03
   5 F= -.67317921E+03 E0= -.67317921E+03  d E =-.673179E+03
   6 F= -.67336646E+03 E0= -.67336646E+03  d E =-.673366E+03
   7 F= -.67298326E+03 E0= -.67298326E+03  d E =-.672983E+03
   8 F= -.67380558E+03 E0= -.67380558E+03  d E =-.673806E+03
   9 F= -.67440110E+03 E0= -.67440110E+03  d E =-.674401E+03
  10 F= -.67446042E+03 E0= -.67446042E+03  d E =-.674460E+03
  11 F= -.67450699E+03 E0= -.67450699E+03  d E =-.674507E+03
  12 F= -.67452734E+03 E0= -.67452734E+03  d E =-.674527E+03
  13 F= -.67454511E+03 E0= -.67454511E+03  d E =-.674545E+03
  14 F= -.67455431E+03 E0= -.67455431E+03  d E =-.674554E+03
  15 F= -.67456480E+03 E0= -.67456480E+03  d E =-.674565E+03
  16 F= -.67457093E+03 E0= -.67457093E+03  d E =-.674571E+03
  17 F= -.67457384E+03 E0= -.67457384E+03  d E =-.674574E+03
  18 F= -.67457963E+03 E0= -.67457963E+03  d E =-.674580E+03
   1 F= -.67458171E+03 E0= -.67458171E+03  d E =-.503715E-11

       N       E                     dE             d eps       ncg     rms          rms(c)
...
DAV:   4    -0.674585850353E+03    0.25411E-02   -0.18864E-01   536   0.100E+00    0.869E-01
DAV:   5    -0.674585082647E+03    0.76771E-03   -0.25808E-02   568   0.368E-01    0.538E-01
DAV:   6    -0.674583503220E+03    0.15794E-02   -0.26403E-03   576   0.121E-01    0.292E-01
DAV:   7    -0.674581813000E+03    0.16902E-02   -0.33689E-03   520   0.199E-01    0.148E-01
DAV:   8    -0.674581665949E+03    0.14705E-03   -0.16939E-03   584   0.101E-01    0.156E-01
DAV:   9    -0.674581706894E+03   -0.40945E-04   -0.97326E-04   432   0.530E-02
   1 F= -.67458171E+03 E0= -.67458171E+03  d E =-.503715E-11

  free  energy   TOTEN  =      -674.58170689 eV
  energy  without entropy=     -674.58170689  energy(sigma->0) =     -674.58170689
```

It has 2 holes more than the nominal charges would give. It started from the neutral state's atoms. In 20 steps F fell by 1.76 eV, E0 ended at −674.5817 eV, and the largest force ended at 0.033 eV/Å. Its electrons are even in number, and this run had no unpaired spins. The relaxation and the second sampling of k took 39 min of wall time on 16 CPU cores.

Its atoms are S 1, Cl 2 to 36, Ca 37 to 40, Rb 41 to 52, Sr 53 to 56 and Cd 57 to 60. These are the relaxed atoms nearest to the defect, and any others that moved far.

| Atom | From the defect (Å) | Offset x, y, z (Å) | Moved (Å) |
|---|---|---|---|
| S1 (the defect's) | 0.00 | 0.00 0.00 0.00 | 0.81 |
| Cl9 | 2.08 | 1.92 −0.27 −0.75 | 1.01 |
| Cd59 | 2.60 | −0.54 −0.09 −2.54 | 0.45 |
| Cd60 | 2.87 | 0.11 −0.04 2.87 | 0.30 |
| Cl6 | 3.59 | 2.61 0.07 2.46 | 0.33 |
| Rb43 | 3.63 | 2.14 2.92 0.20 | 0.35 |
| Cl21 | 3.64 | −0.17 2.56 −2.58 | 0.19 |
| Cl30 | 3.68 | −0.24 −2.75 −2.43 | 0.19 |
| Rb50 | 3.70 | −2.54 −2.67 0.31 | 0.25 |
| Cl24 | 3.80 | −2.47 −0.08 2.89 | 0.60 |
| Rb49 | 3.82 | −2.79 2.59 0.31 | 0.07 |
| Cl20 | 3.89 | −0.04 2.61 2.88 | 0.18 |
| Cl29 | 3.91 | 0.02 −2.68 2.85 | 0.20 |
| Rb44 | 4.14 | 2.62 −3.13 0.70 | 0.56 |
| Cl27 | 4.35 | −2.97 −0.14 −3.17 | 0.36 |
| Cl3 | 5.65 | 4.39 2.68 −2.32 | 0.77 |
| Cl13 | 5.70 | 4.38 −2.90 −2.21 | 0.71 |
| Cl31 | 6.26 | −2.95 −5.22 −1.78 | 0.44 |
| Cl14 | 6.57 | −2.95 5.05 −2.98 | 0.39 |
| Cl23 | 7.19 | 4.70 −0.19 5.44 | 0.32 |

VASP's levels round the last filled one were these, in eV.

```
 k-point     1 :       0.2300   -0.1050   -0.1250
  band No.  band energies     occupation
    226      -1.9942      2.00000
    227      -1.9744      2.00000
    228      -1.9236      2.00000
    229      -1.8826      2.00000
    230      -1.6273      2.00000
    231      -1.3060      2.00000
    232       1.3464      0.00000
    233       2.7583      0.00000
    234       3.2292      0.00000
    235       3.6991      0.00000
    236       4.1365      0.00000
    237       4.5053      0.00000
```

The mean potential at the atoms differs from the perfect cell's so that +0.002 eV is added to each, and the perfect cell's highest filled level, −1.996 eV, is taken away. The shares are from VASP's projections on the atoms.

| Band | Level (eV) | Filling | Atoms spanned | Largest shares |
|---|---|---|---|---|
| 229 | 0.11 | 1.00 | 8.6 | Cl17 27%, Cl34 11%, Cl36 11% |
| 230 | 0.37 | 1.00 | 6 | S1 35%, Cl9 14%, Cl21 7% |
| 231 | 0.69 | 1.00 | 2.1 | S1 66%, Cl9 17%, Cl21 5% |
| 232 | 3.34 | 0.00 | 2.4 | S1 53%, Cl9 37%, Sr53 3% |
| 233 | 4.76 | 0.00 | 6.8 | Cd59 29%, Cd60 22%, Cl6 4% |

VASP's potentials at the atoms were these, in eV.

```
       1 -94.8919       2 -97.8947       3 -97.9549       4 -97.9194       5 -98.0009
       6 -98.0691       7 -97.9446       8 -97.9628       9-100.2687      10 -98.0189
      11 -97.8810      12 -97.9181      13 -97.9585      14 -97.7392      15 -97.8929
      16 -97.8994      17 -97.8013      18 -97.9084      19 -97.8012      20 -98.0096
      21 -97.9726      22 -97.8893      23 -97.8208      24 -98.2334      25 -98.0121
      26 -98.2921      27 -98.5486      28 -97.8754      29 -98.0627      30 -97.9054
      31 -97.7541      32 -97.8551      33 -97.7696      34 -97.7429      35 -97.8321
      36 -97.9062      37 -52.2794      38 -52.4303      39 -52.4678      40 -52.3715
      41 -16.4917      42 -16.5911      43 -16.5852      44 -16.5592      45 -16.5686
      46 -16.4408      47 -16.5156      48 -16.5202      49 -16.7620      50 -16.6451
      51 -16.5277      52 -16.5240      53 -44.9098      54 -44.3870      55 -44.2578
      56 -44.1772      57 -46.2552      58 -46.1701      59 -46.7219      60 -46.5019
```

Cl9, 2.1 Å away, lies 1.8 V from the far atoms' median. So the alignment leaves out Sr53.

The point-charge model gives +0.153 eV for the images. Beyond 5.23 Å the 41 remaining far atoms' potentials differ from the model's by −0.032 V, with a scatter of 0.049 V. So E_corr = 0.153 − (+1)(−0.032) = +0.185 eV.

E_defect − E_perfect = −674.5817 − (−675.9502) = 1.368 eV.

With the second sampling of k the same atoms gave this.

```
   1 F= -.67457396E+03 E0= -.67457396E+03  d E =-.870071E-64
```

There the difference is −674.5740 − (−675.9436) = 1.370 eV. The error bar is √(0.001² + 0.049² + 0.004²), which is rounded to 0.05 eV.

Against the pure elements, with E_F = 0, E_f = 1.368 + (0.185) + (−5.949) − (−7.876) + (+1)(−2.502) = 0.98 ± 0.05 eV. It becomes 0.98 + (0.03) − (0.00) = 1.01 eV when Cl-rich and 0.98 + (−1.99) − (−1.55) = 0.54 eV when Cl-poor.

##### Charge +1, another start, with two parallel spins

VASP printed this energy after each step of the relaxation, in eV, and then these last iterations.

```
   1 F= -.67345979E+03 E0= -.67345833E+03  d E =-.292044E-02  mag=     2.0000
   1 F= -.67375729E+03 E0= -.67375729E+03  d E =-.673757E+03  mag=     2.0000
   2 F= -.67383035E+03 E0= -.67383035E+03  d E =-.673830E+03  mag=     2.0000
   3 F= -.67396088E+03 E0= -.67396088E+03  d E =-.673961E+03  mag=     2.0000
   4 F= -.67397378E+03 E0= -.67397378E+03  d E =-.673974E+03  mag=     2.0000
   5 F= -.67399250E+03 E0= -.67399250E+03  d E =-.673993E+03  mag=     2.0000
   6 F= -.67400319E+03 E0= -.67400319E+03  d E =-.674003E+03  mag=     2.0000
   7 F= -.67401526E+03 E0= -.67401526E+03  d E =-.674015E+03  mag=     2.0000
   8 F= -.67402202E+03 E0= -.67402202E+03  d E =-.674022E+03  mag=     2.0000
   9 F= -.67401424E+03 E0= -.67401424E+03  d E =-.674014E+03  mag=     2.0000
  10 F= -.67403117E+03 E0= -.67403117E+03  d E =-.674031E+03  mag=     2.0000
  11 F= -.67403510E+03 E0= -.67403510E+03  d E =-.674035E+03  mag=     2.0000
  12 F= -.67403910E+03 E0= -.67403910E+03  d E =-.674039E+03  mag=     2.0000
  13 F= -.67404175E+03 E0= -.67404175E+03  d E =-.674042E+03  mag=     2.0000
  14 F= -.67404656E+03 E0= -.67404656E+03  d E =-.674047E+03  mag=     2.0000
   1 F= -.67404880E+03 E0= -.67404880E+03  d E =-.503110E-12  mag=     2.0000
   1 F= -.67404675E+03 E0= -.67404675E+03  d E =-.175606E-40  mag=     2.0000
   1 F= -.67406069E+03 E0= -.67406069E+03  d E =-.135052E-45  mag=     2.0000
   1 F= -.67406426E+03 E0= -.67406426E+03  d E =-.250611E-12  mag=     2.0000

       N       E                     dE             d eps       ncg     rms          rms(c)
...
DAV:   8    -0.674068755648E+03    0.17327E-01   -0.19432E-02  1344   0.701E-01    0.385E-01
DAV:   9    -0.674067954879E+03    0.80077E-03   -0.28549E-02  1008   0.358E-01    0.249E-01
DAV:  10    -0.674064678791E+03    0.32761E-02   -0.57338E-03  1424   0.457E-01    0.188E-01
DAV:  11    -0.674063957171E+03    0.72162E-03   -0.76208E-03  1008   0.306E-01    0.106E-01
DAV:  12    -0.674064263723E+03   -0.30655E-03   -0.33809E-03  1032   0.107E-01    0.855E-02
DAV:  13    -0.674064263526E+03    0.19769E-06   -0.16307E-04   576   0.249E-02
   1 F= -.67406426E+03 E0= -.67406426E+03  d E =-.250611E-12  mag=     2.0000

  free  energy   TOTEN  =      -674.06426353 eV
  energy  without entropy=     -674.06426353  energy(sigma->0) =     -674.06426353
```

It has 2 holes more than the nominal charges would give. It started from the neutral state's atoms. In 19 steps F fell by 0.60 eV, E0 ended at −674.0643 eV, and the largest force ended at 0.029 eV/Å. The cell's moment was held at 2.00 μB. The relaxation and the second sampling of k took 40 min of wall time on 16 CPU cores.

Its atoms are S 1, Cl 2 to 36, Ca 37 to 40, Rb 41 to 52, Sr 53 to 56 and Cd 57 to 60. These are the relaxed atoms nearest to the defect, and any others that moved far or hold much spin, with the moments that VASP found in their spheres.

| Atom | From the defect (Å) | Offset x, y, z (Å) | Moved (Å) | Moment (μB) |
|---|---|---|---|---|
| S1 (the defect's) | 0.00 | 0.00 0.00 0.00 | 0.33 | 1.01 |
| Cd59 | 2.75 | 0.14 −0.12 −2.75 | 0.26 | 0.00 |
| Cd60 | 2.83 | 0.41 0.15 2.79 | 0.27 | 0.00 |
| Cl9 | 3.03 | 2.56 −0.09 −1.61 | 0.38 | 0.12 |
| Cl29 | 3.21 | 0.18 −2.41 2.12 | 0.50 | 0.08 |
| Cl21 | 3.37 | 0.09 2.50 −2.26 | 0.44 | 0.06 |
| Cl6 | 3.57 | 2.91 0.06 2.06 | 0.11 | 0.01 |
| Rb49 | 3.68 | −2.39 2.79 0.14 | 0.19 | 0.00 |
| Rb50 | 3.73 | −2.46 −2.79 −0.21 | 0.26 | 0.00 |
| Cl24 | 3.76 | −2.18 0.15 3.07 | 0.23 | 0.02 |
| Cl30 | 3.79 | 0.21 −2.73 −2.61 | 0.14 | 0.00 |
| Cl20 | 3.80 | 0.32 2.75 2.60 | 0.13 | 0.00 |
| Rb43 | 4.03 | 2.90 2.80 0.03 | 0.44 | 0.00 |
| Cl27 | 4.04 | −2.36 −0.15 −3.28 | 0.18 | 0.00 |
| Rb41 | 6.89 | 2.98 2.80 −5.55 | 0.36 | 0.00 |

VASP's levels round the last filled one were these, in eV.

```
 spin component 1
 k-point     1 :       0.2300   -0.1050   -0.1250
  band No.  band energies     occupation
    227      -2.0479      1.00000
    228      -2.0287      1.00000
    229      -2.0144      1.00000
    230      -1.9789      1.00000
    231      -1.9514      1.00000
    232      -1.9285      1.00000
    233       2.8418      0.00000
    234       3.2688      0.00000
    235       3.7022      0.00000
    236       4.1227      0.00000
    237       4.5100      0.00000
    238       4.7182      0.00000
 spin component 2
 k-point     1 :       0.2300   -0.1050   -0.1250
  band No.  band energies     occupation
    225      -2.0462      1.00000
    226      -2.0233      1.00000
    227      -2.0096      1.00000
    228      -1.9525      1.00000
    229      -1.9290      1.00000
    230      -1.7818      1.00000
    231      -0.5216      0.00000
    232      -0.4283      0.00000
    233       2.9025      0.00000
    234       3.3135      0.00000
    235       3.7467      0.00000
    236       4.1479      0.00000
```

The mean potential at the atoms differs from the perfect cell's so that −0.019 eV is added to each, and the perfect cell's highest filled level, −1.996 eV, is taken away. The shares are from VASP's projections on the atoms.

| Spin | Band | Level (eV) | Filling | Atoms spanned | Largest shares |
|---|---|---|---|---|---|
| up | 232 | 0.05 | 1.00 | 11.8 | Cl11 18%, Cl16 12%, Cl17 12% |
| up | 233 | 4.82 | 0.00 | 7.8 | Cd60 30%, Cd59 14%, Cd57 10% |
| down | 230 | 0.19 | 1.00 | 5.4 | S1 40%, Cl30 7%, Cl6 6% |
| down | 231 | 1.45 | 0.00 | 1.8 | S1 73%, Cl29 12%, Cl21 9% |
| down | 232 | 1.55 | 0.00 | 1.8 | S1 73%, Cl9 17% |

VASP's potentials at the atoms were these, in eV.

```
       1 -95.5958       2 -97.9722       3 -97.8725       4 -97.9733       5 -98.2146
       6 -98.0385       7 -97.9734       8 -97.9294       9 -98.4285      10 -98.0206
      11 -97.9346      12 -97.9006      13 -97.9530      14 -97.7416      15 -97.9593
      16 -97.8546      17 -97.8850      18 -97.8503      19 -97.8350      20 -98.1313
      21 -98.1795      22 -97.9037      23 -97.8941      24 -98.0919      25 -98.0036
      26 -98.2166      27 -98.1430      28 -97.9115      29 -98.3532      30 -98.0192
      31 -97.7893      32 -97.8506      33 -97.7601      34 -97.8351      35 -97.8417
      36 -97.9813      37 -52.3125      38 -52.4621      39 -52.4451      40 -52.2554
      41 -16.5311      42 -16.6177      43 -16.5609      44 -16.5409      45 -16.5956
      46 -16.5019      47 -16.5873      48 -16.5977      49 -16.6592      50 -16.5990
      51 -16.5997      52 -16.4901      53 -44.5423      54 -44.3408      55 -44.4247
      56 -44.2167      57 -46.3050      58 -46.2087      59 -46.5472      60 -46.5669
```

The point-charge model gives +0.153 eV for the images. Beyond 5.23 Å the 43 far atoms' potentials differ from the model's by +0.001 V, with a scatter of 0.054 V. So E_corr = 0.153 − (+1)(0.001) = +0.152 eV.

E_defect − E_perfect = −674.0643 − (−675.9502) = 1.886 eV.

With the second sampling of k the same atoms gave this.

```
   1 F= -.67405930E+03 E0= -.67405930E+03  d E =-.469096E-13  mag=     2.0002
```

There the difference is −674.0593 − (−675.9436) = 1.884 eV. The error bar is √(0.002² + 0.054² + 0.003²), which is rounded to 0.06 eV.

Against the pure elements, with E_F = 0, E_f = 1.886 + (0.152) + (−5.949) − (−7.876) + (+1)(−2.502) = 1.46 ± 0.06 eV. It becomes 1.46 + (0.03) − (0.00) = 1.49 eV when Cl-rich and 1.46 + (−1.99) − (−1.55) = 1.03 eV when Cl-poor. The first start shown for this charge has a formation energy lower by 0.485 eV, and that one counts.

##### Charge 0

VASP printed this energy after each step of the relaxation, in eV, and then these last iterations.

```
   1 F= -.67476611E+03 E0= -.67476611E+03  d E =-.734535E-17  mag=     1.0000
   1 F= -.67508125E+03 E0= -.67508125E+03  d E =-.675081E+03  mag=     1.0000
   2 F= -.67510994E+03 E0= -.67510994E+03  d E =-.675110E+03  mag=     1.0000
   3 F= -.67512051E+03 E0= -.67512051E+03  d E =-.675121E+03  mag=     1.0000
   4 F= -.67512652E+03 E0= -.67512652E+03  d E =-.675127E+03  mag=     1.0000
   5 F= -.67512877E+03 E0= -.67512877E+03  d E =-.675129E+03  mag=     1.0000
   1 F= -.67512931E+03 E0= -.67512931E+03  d E =-.529658E-50  mag=     1.0000

       N       E                     dE             d eps       ncg     rms          rms(c)
...
DAV:   4    -0.675132130307E+03   -0.19307E-03   -0.84575E-02  1040   0.559E-01    0.724E-01
DAV:   5    -0.675131420298E+03    0.71001E-03   -0.64824E-03  1216   0.192E-01    0.299E-01
DAV:   6    -0.675130394711E+03    0.10256E-02   -0.11011E-03  1032   0.104E-01    0.152E-01
DAV:   7    -0.675129558198E+03    0.83651E-03   -0.92215E-04   992   0.146E-01    0.114E-01
DAV:   8    -0.675129416367E+03    0.14183E-03   -0.12287E-03  1096   0.876E-02    0.835E-02
DAV:   9    -0.675129306114E+03    0.11025E-03   -0.36408E-04   768   0.611E-02
   1 F= -.67512931E+03 E0= -.67512931E+03  d E =-.529658E-50  mag=     1.0000

  free  energy   TOTEN  =      -675.12930611 eV
  energy  without entropy=     -675.12930611  energy(sigma->0) =     -675.12930611
```

It has 1 hole more than the nominal charges would give. It started from PET-MAD's structure, with the bonds round one or two ions bent to hold the extra charge, slightly shaken. In 7 steps F fell by 0.36 eV, E0 ended at −675.1293 eV, and the largest force ended at 0.025 eV/Å. The cell's moment is 1.00 μB. The relaxation and the second sampling of k took 18 min of wall time on 16 CPU cores.

Its atoms are S 1, Cl 2 to 36, Ca 37 to 40, Rb 41 to 52, Sr 53 to 56 and Cd 57 to 60. These are the relaxed atoms nearest to the defect, and any others that moved far or hold much spin, with the moments that VASP found in their spheres.

| Atom | From the defect (Å) | Offset x, y, z (Å) | Moved (Å) | Moment (μB) |
|---|---|---|---|---|
| S1 (the defect's) | 0.00 | 0.00 0.00 0.00 | 0.13 | 0.53 |
| Cd59 | 2.61 | 0.42 −0.06 −2.58 | 0.06 | 0.00 |
| Cd60 | 2.63 | 0.43 −0.01 2.59 | 0.02 | 0.00 |
| Cl9 | 3.48 | 2.94 −0.03 −1.86 | 0.07 | 0.03 |
| Rb49 | 3.48 | −2.17 2.72 −0.05 | 0.09 | 0.01 |
| Rb50 | 3.49 | −2.05 −2.82 −0.10 | 0.11 | 0.00 |
| Cl6 | 3.60 | 3.01 −0.01 1.96 | 0.05 | 0.02 |
| Rb43 | 3.76 | 2.62 2.69 −0.02 | 0.06 | 0.00 |
| Cl29 | 3.80 | 0.48 −2.66 2.67 | 0.11 | 0.00 |
| Cl24 | 3.82 | −2.11 −0.05 3.18 | 0.03 | 0.00 |
| Cl20 | 3.83 | 0.44 2.68 2.71 | 0.09 | 0.00 |
| Cl21 | 3.84 | 0.41 2.65 −2.74 | 0.08 | 0.00 |
| Cl30 | 3.85 | 0.47 −2.75 −2.65 | 0.12 | 0.00 |
| Cl27 | 3.92 | −2.05 −0.10 −3.34 | 0.07 | 0.00 |

VASP's levels round the last filled one were these, in eV.

```
 spin component 1
 k-point     1 :       0.2300   -0.1050   -0.1250
  band No.  band energies     occupation
    227      -2.0722      1.00000
    228      -2.0610      1.00000
    229      -2.0366      1.00000
    230      -2.0150      1.00000
    231      -1.5606      1.00000
    232      -1.3492      1.00000
    233       2.8870      0.00000
    234       3.2812      0.00000
    235       3.8036      0.00000
    236       4.2241      0.00000
    237       4.5067      0.00000
    238       4.7102      0.00000
 spin component 2
 k-point     1 :       0.2300   -0.1050   -0.1250
  band No.  band energies     occupation
    226      -2.0739      1.00000
    227      -2.0583      1.00000
    228      -2.0347      1.00000
    229      -2.0147      1.00000
    230      -1.4128      1.00000
    231      -1.0850      1.00000
    232       0.1708      0.00000
    233       2.9273      0.00000
    234       3.3196      0.00000
    235       3.8178      0.00000
    236       4.2519      0.00000
    237       4.5126      0.00000
```

The mean potential at the atoms differs from the perfect cell's so that −0.015 eV is added to each, and the perfect cell's highest filled level, −1.996 eV, is taken away. The shares are from VASP's projections on the atoms.

| Spin | Band | Level (eV) | Filling | Atoms spanned | Largest shares |
|---|---|---|---|---|---|
| up | 231 | 0.42 | 1.00 | 6.4 | S1 35%, Cd59 8%, Cl24 8% |
| up | 232 | 0.63 | 1.00 | 1.7 | S1 77%, Cl21 4%, Cl29 4% |
| up | 233 | 4.87 | 0.00 | 8.9 | Cd60 25%, Cd57 15%, Cd59 13% |
| down | 230 | 0.57 | 1.00 | 5.8 | S1 37%, Cd59 9%, Cd60 8% |
| down | 231 | 0.90 | 1.00 | 1.5 | S1 80%, Cl29 3%, Cl20 3% |
| down | 232 | 2.15 | 0.00 | 1.5 | S1 82%, Cl9 5%, Cl6 3% |

E_defect − E_perfect = −675.1293 − (−675.9502) = 0.821 eV.

With the second sampling of k the same atoms gave this.

```
   1 F= -.67511357E+03 E0= -.67511357E+03  d E =-.205522E-17  mag=     1.0001
```

There the difference is −675.1136 − (−675.9436) = 0.830 eV. The error bar is √(0.009² + 0.001²), which is rounded to 0.01 eV.

Against the pure elements, with E_F = 0, E_f = 0.821 + (−5.949) − (−7.876) = 2.75 ± 0.01 eV. It becomes 2.75 + (0.03) − (0.00) = 2.77 eV when Cl-rich and 2.75 + (−1.99) − (−1.55) = 2.31 eV when Cl-poor.

##### Charge −1

VASP printed this energy after each step of the relaxation, in eV, and then these last iterations.

```
   1 F= -.67443418E+03 E0= -.67443418E+03  d E =-.501192E-39
   1 F= -.67510994E+03 E0= -.67510994E+03  d E =-.675110E+03
   2 F= -.67518264E+03 E0= -.67518264E+03  d E =-.675183E+03
   3 F= -.67520415E+03 E0= -.67520415E+03  d E =-.675204E+03
   4 F= -.67521655E+03 E0= -.67521655E+03  d E =-.675217E+03
   5 F= -.67522042E+03 E0= -.67522042E+03  d E =-.675220E+03
   6 F= -.67522411E+03 E0= -.67522411E+03  d E =-.675224E+03
   7 F= -.67522643E+03 E0= -.67522643E+03  d E =-.675226E+03
   1 F= -.67522895E+03 E0= -.67522895E+03  d E =-.126030E-12
   1 F= -.67519899E+03 E0= -.67519899E+03  d E =-.131614E-23
   1 F= -.67523381E+03 E0= -.67523381E+03  d E =-.923586E-50

       N       E                     dE             d eps       ncg     rms          rms(c)
...
DAV:   8    -0.675236064448E+03    0.56366E-02   -0.29357E-02   512   0.417E-01    0.489E-01
DAV:   9    -0.675236169056E+03   -0.10461E-03   -0.81487E-03   552   0.157E-01    0.252E-01
DAV:  10    -0.675234260944E+03    0.19081E-02   -0.24813E-03   552   0.210E-01    0.157E-01
DAV:  11    -0.675233574773E+03    0.68617E-03   -0.53950E-03   576   0.243E-01    0.163E-01
DAV:  12    -0.675233813709E+03   -0.23894E-03   -0.29192E-03   488   0.934E-02    0.996E-02
DAV:  13    -0.675233805820E+03    0.78883E-05   -0.16393E-04   280   0.274E-02
   1 F= -.67523381E+03 E0= -.67523381E+03  d E =-.923586E-50

  free  energy   TOTEN  =      -675.23380582 eV
  energy  without entropy=     -675.23380582  energy(sigma->0) =     -675.23380582
```

At this charge every ion could keep its nominal one. It started from the perfect crystal's positions, slightly shaken. In 11 steps F fell by 0.80 eV, E0 ended at −675.2338 eV, and the largest force ended at 0.040 eV/Å. Its electrons are even in number, and this run had no unpaired spins. The relaxation and the second sampling of k took 15 min of wall time on 16 CPU cores.

Its atoms are S 1, Cl 2 to 36, Ca 37 to 40, Rb 41 to 52, Sr 53 to 56 and Cd 57 to 60. These are the relaxed atoms nearest to the defect, and any others that moved far.

| Atom | From the defect (Å) | Offset x, y, z (Å) | Moved (Å) |
|---|---|---|---|
| S1 (the defect's) | 0.00 | 0.00 0.00 0.00 | 0.15 |
| Cd59 | 2.46 | 0.68 −0.12 −2.36 | 0.18 |
| Cd60 | 2.47 | 0.65 −0.07 2.38 | 0.27 |
| Rb49 | 3.27 | −1.98 2.60 0.03 | 0.08 |
| Rb50 | 3.33 | −1.83 −2.77 −0.05 | 0.03 |
| Rb43 | 3.63 | 2.65 2.48 0.01 | 0.32 |
| Cl24 | 3.77 | −1.86 −0.14 3.28 | 0.10 |
| Cl27 | 3.84 | −1.74 −0.15 −3.42 | 0.16 |
| Cl21 | 3.87 | 0.61 2.66 −2.75 | 0.16 |
| Cl9 | 3.89 | 3.31 −0.01 −2.05 | 0.18 |
| Cl20 | 3.90 | 0.64 2.66 2.78 | 0.13 |
| Cl10 | 3.95 | −3.95 −0.14 0.05 | 0.13 |
| Cl29 | 3.96 | 0.76 −2.74 2.75 | 0.17 |
| Cl30 | 3.97 | 0.71 −2.83 −2.70 | 0.22 |

VASP's levels round the last filled one were these, in eV.

```
 k-point     1 :       0.2300   -0.1050   -0.1250
  band No.  band energies     occupation
    227      -2.0519      2.00000
    228      -1.9978      2.00000
    229      -1.9745      2.00000
    230      -0.9688      2.00000
    231      -0.1314      2.00000
    232      -0.1135      2.00000
    233       2.9581      0.00000
    234       3.4167      0.00000
    235       3.8021      0.00000
    236       4.3102      0.00000
    237       4.4803      0.00000
    238       4.6664      0.00000
```

The mean potential at the atoms differs from the perfect cell's so that −0.005 eV is added to each, and the perfect cell's highest filled level, −1.996 eV, is taken away. The shares are from VASP's projections on the atoms.

| Band | Level (eV) | Filling | Atoms spanned | Largest shares |
|---|---|---|---|---|
| 230 | 1.02 | 1.00 | 5.3 | S1 38%, Cd59 12%, Cd60 12% |
| 231 | 1.86 | 1.00 | 1.7 | S1 76%, Rb49 4%, Cd59 4% |
| 232 | 1.88 | 1.00 | 1.5 | S1 80%, Rb50 5% |
| 233 | 4.95 | 0.00 | 8.8 | Cd57 25%, Cd58 16%, Cd60 14% |

VASP's potentials at the atoms were these, in eV.

```
       1 -91.8844       2 -98.0150       3 -97.9992       4 -98.1225       5 -97.8826
       6 -97.9382       7 -98.1458       8 -98.0229       9 -97.9403      10 -97.8698
      11 -98.1379      12 -98.0044      13 -98.0668      14 -97.8631      15 -97.9392
      16 -98.0333      17 -98.0235      18 -97.9316      19 -98.0584      20 -97.9429
      21 -97.8566      22 -98.1159      23 -97.9975      24 -97.8343      25 -98.1573
      26 -97.8488      27 -97.8625      28 -98.0934      29 -97.9865      30 -97.8731
      31 -97.9159      32 -97.9713      33 -97.9517      34 -97.9582      35 -97.9228
      36 -98.0802      37 -52.4099      38 -52.3682      39 -52.4406      40 -52.3706
      41 -16.7410      42 -16.6967      43 -16.5559      44 -16.7691      45 -16.6965
      46 -16.6887      47 -16.7154      48 -16.7611      49 -16.4487      50 -16.5689
      51 -16.7058      52 -16.6895      53 -44.3248      54 -44.4614      55 -44.4081
      56 -44.4800      57 -46.4438      58 -46.4377      59 -45.9815      60 -46.0835
```

The point-charge model gives +0.153 eV for the images. Beyond 5.23 Å the 41 far atoms' potentials differ from the model's by −0.002 V, with a scatter of 0.039 V. So E_corr = 0.153 − (−1)(−0.002) = +0.152 eV.

E_defect − E_perfect = −675.2338 − (−675.9502) = 0.716 eV.

With the second sampling of k the same atoms gave this.

```
   1 F= -.67522388E+03 E0= -.67522388E+03  d E =-.146689E-19
```

There the difference is −675.2239 − (−675.9436) = 0.720 eV. The error bar is √(0.003² + 0.039² + 0.002²), which is rounded to 0.04 eV.

Against the pure elements, with E_F = 0, E_f = 0.716 + (0.152) + (−5.949) − (−7.876) + (−1)(−2.502) = 5.30 ± 0.04 eV. It becomes 5.30 + (0.03) − (0.00) = 5.32 eV when Cl-rich and 5.30 + (−1.99) − (−1.55) = 4.86 eV when Cl-poor.

##### Its transition levels

Its lowest states cross where E_F = (2.75 − (0.98))/1 = 1.77 eV, from +1 to 0 and E_F = (5.30 − (2.75))/1 = 2.55 eV, from 0 to −1.

#### The La-on-Ca substitute, on site Ca3

##### Charge +1

VASP printed this energy after each step of the relaxation, in eV, and then these last iterations.

```
   1 F= -.69998517E+03 E0= -.69998517E+03  d E =-.183400E-14
   1 F= -.70025969E+03 E0= -.70025969E+03  d E =-.700260E+03
   2 F= -.70031631E+03 E0= -.70031631E+03  d E =-.700316E+03
   3 F= -.70032990E+03 E0= -.70032990E+03  d E =-.700330E+03
   4 F= -.70033563E+03 E0= -.70033563E+03  d E =-.700336E+03
   5 F= -.70033831E+03 E0= -.70033831E+03  d E =-.700338E+03
   6 F= -.70033886E+03 E0= -.70033886E+03  d E =-.700339E+03
   7 F= -.70033955E+03 E0= -.70033955E+03  d E =-.700340E+03
   1 F= -.70034135E+03 E0= -.70034135E+03  d E =-.161953E-19
   1 F= -.70032536E+03 E0= -.70032536E+03  d E =-.301065E-61
   1 F= -.70034431E+03 E0= -.70034431E+03  d E =-.816009E-23

       N       E                     dE             d eps       ncg     rms          rms(c)
...
DAV:   8    -0.700345363017E+03    0.18491E-02   -0.16094E-02   656   0.331E-01    0.503E-01
DAV:   9    -0.700345135510E+03    0.22751E-03   -0.38857E-03   496   0.118E-01    0.233E-01
DAV:  10    -0.700344496597E+03    0.63891E-03   -0.11922E-03   528   0.188E-01    0.843E-02
DAV:  11    -0.700344275127E+03    0.22147E-03   -0.29510E-03   552   0.187E-01    0.786E-02
DAV:  12    -0.700344334873E+03   -0.59746E-04   -0.12696E-03   504   0.836E-02    0.935E-02
DAV:  13    -0.700344309086E+03    0.25787E-04   -0.11459E-04   256   0.300E-02
   1 F= -.70034431E+03 E0= -.70034431E+03  d E =-.816009E-23

  free  energy   TOTEN  =      -700.34430909 eV
  energy  without entropy=     -700.34430909  energy(sigma->0) =     -700.34430909
```

At this charge every ion could keep its nominal one. It started from the perfect crystal's positions, slightly shaken. In 11 steps F fell by 0.36 eV, E0 ended at −700.3443 eV, and the largest force ended at 0.031 eV/Å. Its electrons are even in number, and this run had no unpaired spins. The relaxation and the second sampling of k took 16 min of wall time on 16 CPU cores.

Its atoms are Cl 1 to 36, Ca 37 to 39, Rb 40 to 51, Sr 52 to 55, Cd 56 to 59 and La 60. These are the relaxed atoms nearest to the defect, and any others that moved far.

| Atom | From the defect (Å) | Offset x, y, z (Å) | Moved (Å) |
|---|---|---|---|
| La60 (the defect's) | 0.00 | 0.00 0.00 0.00 | 0.04 |
| Cl20 | 2.74 | −0.03 −2.74 0.06 | 0.07 |
| Cl13 | 2.76 | −2.63 0.14 −0.81 | 0.14 |
| Cl31 | 2.76 | 2.63 0.08 0.82 | 0.16 |
| Cl15 | 2.76 | 0.74 0.11 −2.66 | 0.09 |
| Cl17 | 2.76 | −0.80 0.03 2.64 | 0.13 |
| Cl12 | 2.76 | 0.00 2.76 0.08 | 0.07 |
| Rb46 | 4.65 | −2.67 −2.74 −2.65 | 0.23 |
| Rb42 | 4.68 | 2.57 −2.79 2.74 | 0.39 |
| Rb51 | 4.74 | 2.63 2.88 −2.70 | 0.12 |
| Rb45 | 4.78 | −2.65 2.90 −2.72 | 0.15 |
| Rb40 | 4.78 | 2.70 −2.68 −2.90 | 0.36 |
| Rb43 | 4.82 | −2.70 2.90 2.75 | 0.14 |
| Rb49 | 4.83 | 2.68 2.98 2.70 | 0.15 |
| Rb48 | 4.84 | −2.64 −2.77 2.97 | 0.34 |

VASP's levels round the last filled one were these, in eV.

```
 k-point     1 :       0.2300   -0.1050   -0.1250
  band No.  band energies     occupation
    227      -1.9318      2.00000
    228      -1.9274      2.00000
    229      -1.9163      2.00000
    230      -1.8900      2.00000
    231      -1.8517      2.00000
    232      -1.8130      2.00000
    233       3.0653      0.00000
    234       3.1154      0.00000
    235       3.1895      0.00000
    236       3.1971      0.00000
    237       3.2005      0.00000
    238       3.2204      0.00000
```

The mean potential at the atoms differs from the perfect cell's so that −0.128 eV is added to each, and the perfect cell's highest filled level, −1.996 eV, is taken away. The shares are from VASP's projections on the atoms.

| Band | Level (eV) | Filling | Atoms spanned | Largest shares |
|---|---|---|---|---|
| 232 | 0.05 | 1.00 | 17.2 | Cl4 14%, Cl5 9%, Cl10 8% |
| 233 | 4.93 | 0.00 | 8.9 | La60 23%, Cd59 16%, Cd56 12% |

VASP's potentials at the atoms were these, in eV.

```
       1 -97.7875       2 -97.8179       3 -97.8628       4 -97.8658       5 -97.8445
       6 -97.9260       7 -97.8548       8 -97.8904       9 -97.7880      10 -97.8467
      11 -97.7471      12 -98.3761      13 -98.2756      14 -97.7066      15 -98.2649
      16 -97.7431      17 -98.2466      18 -97.7662      19 -97.8893      20 -98.3340
      21 -97.8336      22 -97.7212      23 -97.8671      24 -97.9137      25 -97.8453
      26 -97.9232      27 -97.9174      28 -97.7748      29 -97.8984      30 -97.9113
      31 -98.2872      32 -97.6858      33 -97.6995      34 -97.6623      35 -97.6939
      36 -97.7925      37 -52.2203      38 -52.1891      39 -52.3032      40 -16.5177
      41 -16.4324      42 -16.4876      43 -16.4556      44 -16.4019      45 -16.4554
      46 -16.5538      47 -16.3887      48 -16.4278      49 -16.4546      50 -16.4000
      51 -16.4787      52 -44.2537      53 -44.1415      54 -44.1386      55 -44.1475
      56 -46.1765      57 -46.1572      58 -46.2475      59 -46.2469      60-109.3321
```

The point-charge model gives +0.153 eV for the images. Beyond 5.23 Å the 40 far atoms' potentials differ from the model's by −0.130 V, with a scatter of 0.036 V. So E_corr = 0.153 − (+1)(−0.130) = +0.284 eV.

E_defect − E_perfect = −700.3443 − (−675.9502) = −24.394 eV.

With the second sampling of k the same atoms gave this.

```
   1 F= -.70033783E+03 E0= -.70033783E+03  d E =-.156523E-22
```

There the difference is −700.3378 − (−675.9436) = −24.394 eV. The error bar is √(0.000² + 0.036² + 0.001²), which is rounded to 0.04 eV.

Against the pure elements, with E_F = 0, E_f = −24.394 + (0.284) + (−6.751) − (−29.510) + (+1)(−2.502) = −3.85 ± 0.04 eV. It becomes −3.85 + (−8.11) − (−10.93) = −1.03 eV when Cl-rich and −3.85 + (−4.09) − (−4.89) = −3.05 eV when Cl-poor.

##### Charge 0

VASP printed this energy after each step of the relaxation, in eV, and then these last iterations.

```
   1 F= -.69681336E+03 E0= -.69681336E+03  d E =-.762509E-11  mag=     1.0000
   1 F= -.69725429E+03 E0= -.69725429E+03  d E =-.697254E+03  mag=     1.0000
   2 F= -.69736388E+03 E0= -.69736388E+03  d E =-.697364E+03  mag=     1.0000
   3 F= -.69738379E+03 E0= -.69738379E+03  d E =-.697384E+03  mag=     1.0000
   4 F= -.69739562E+03 E0= -.69739562E+03  d E =-.697396E+03  mag=     1.0000
   5 F= -.69740539E+03 E0= -.69740539E+03  d E =-.697405E+03  mag=     1.0000
   6 F= -.69741955E+03 E0= -.69741955E+03  d E =-.697420E+03  mag=     1.0000
   7 F= -.69739785E+03 E0= -.69739785E+03  d E =-.697398E+03  mag=     1.0000
   8 F= -.69743146E+03 E0= -.69743146E+03  d E =-.697431E+03  mag=     1.0000
   9 F= -.69744052E+03 E0= -.69744052E+03  d E =-.697441E+03  mag=     1.0000
  10 F= -.69744451E+03 E0= -.69744451E+03  d E =-.697445E+03  mag=     1.0000
  11 F= -.69744954E+03 E0= -.69744954E+03  d E =-.697450E+03  mag=     1.0000
  12 F= -.69744808E+03 E0= -.69744808E+03  d E =-.697448E+03  mag=     1.0000
  13 F= -.69745303E+03 E0= -.69745303E+03  d E =-.697453E+03  mag=     1.0000
  14 F= -.69737735E+03 E0= -.69737735E+03  d E =-.697377E+03  mag=     1.0000
  15 F= -.69746540E+03 E0= -.69746540E+03  d E =-.697465E+03  mag=     1.0000
  16 F= -.69746723E+03 E0= -.69746723E+03  d E =-.697467E+03  mag=     1.0000
  17 F= -.69746928E+03 E0= -.69746928E+03  d E =-.697469E+03  mag=     1.0000
  18 F= -.69747071E+03 E0= -.69747071E+03  d E =-.697471E+03  mag=     1.0000
  19 F= -.69747099E+03 E0= -.69747099E+03  d E =-.697471E+03  mag=     1.0000
  20 F= -.69747081E+03 E0= -.69747081E+03  d E =-.697471E+03  mag=     1.0000
  21 F= -.69747614E+03 E0= -.69747614E+03  d E =-.697476E+03  mag=     1.0000
  22 F= -.69740782E+03 E0= -.69740782E+03  d E =-.697408E+03  mag=     1.0000
  23 F= -.69747767E+03 E0= -.69747767E+03  d E =-.697478E+03  mag=     1.0000
  24 F= -.69747995E+03 E0= -.69747995E+03  d E =-.697480E+03  mag=     1.0000
   1 F= -.69748066E+03 E0= -.69748066E+03  d E =-.218267E-13  mag=     1.0000

       N       E                     dE             d eps       ncg     rms          rms(c)
DAV:   1    -0.697481149030E+03   -0.69748E+03   -0.47365E-03   640   0.126E-01    0.623E-02
DAV:   2    -0.697480621644E+03    0.52739E-03   -0.38412E-03   616   0.114E-01    0.177E-02
DAV:   3    -0.697480659146E+03   -0.37502E-04   -0.35036E-04   592   0.280E-02
   1 F= -.69748066E+03 E0= -.69748066E+03  d E =-.218267E-13  mag=     1.0000

  free  energy   TOTEN  =      -697.48065915 eV
  energy  without entropy=     -697.48065915  energy(sigma->0) =     -697.48065915
```

It has 1 electron more than the nominal charges would give. It started from PET-MAD's structure, with the bonds round one or two ions bent to hold the extra charge, slightly shaken. In 26 steps F fell by 0.67 eV, E0 ended at −697.4807 eV, and the largest force ended at 0.078 eV/Å. The cell's moment is 1.00 μB. The relaxation and the second sampling of k took 84 min of wall time on 16 CPU cores.

Its atoms are Cl 1 to 36, Ca 37 to 39, Rb 40 to 51, Sr 52 to 55, Cd 56 to 59 and La 60. These are the relaxed atoms nearest to the defect, and any others that moved far or hold much spin, with the moments that VASP found in their spheres.

| Atom | From the defect (Å) | Offset x, y, z (Å) | Moved (Å) | Moment (μB) |
|---|---|---|---|---|
| La60 (the defect's) | 0.00 | 0.00 0.00 0.00 | 0.05 | 0.01 |
| Cl20 | 2.73 | 0.27 −2.70 −0.23 | 0.42 | 0.00 |
| Cl31 | 2.74 | 2.60 0.18 0.85 | 0.24 | 0.00 |
| Cl17 | 2.75 | −0.82 −0.17 2.62 | 0.18 | 0.00 |
| Cl15 | 2.76 | 0.73 0.15 −2.66 | 0.15 | 0.00 |
| Cl12 | 2.77 | 0.01 2.77 0.15 | 0.14 | 0.00 |
| Cl13 | 2.77 | −2.66 0.11 −0.75 | 0.08 | 0.00 |
| Rb42 | 4.61 | 2.39 −2.87 2.70 | 0.29 | 0.00 |
| Rb46 | 4.63 | −2.69 −2.68 −2.65 | 0.20 | 0.00 |
| Rb51 | 4.74 | 2.64 2.91 −2.65 | 0.18 | 0.00 |
| Rb43 | 4.75 | −2.80 2.73 2.69 | 0.21 | 0.00 |
| Rb45 | 4.75 | −2.70 2.90 −2.62 | 0.12 | 0.00 |
| Rb40 | 4.78 | 2.65 −2.71 −2.91 | 0.37 | 0.00 |
| Rb49 | 4.97 | 2.71 3.12 2.76 | 0.31 | 0.00 |
| Cl35 | 5.14 | −4.46 −0.22 2.55 | 0.32 | 0.00 |
| Rb48 | 5.20 | −2.58 −2.80 3.54 | 0.90 | 0.00 |
| Cl2 | 5.59 | 4.96 −2.55 −0.32 | 0.39 | 0.00 |
| Cl19 | 6.02 | 0.22 −2.52 5.46 | 0.38 | 0.03 |
| Cd59 | 7.49 | −0.05 −5.36 5.24 | 0.02 | 0.30 |
| Cl1 | 7.88 | 4.92 −2.80 5.48 | 0.34 | 0.00 |
| Rb41 | 8.64 | −2.21 −2.75 7.88 | 0.36 | 0.00 |

VASP's levels round the last filled one were these, in eV.

```
 spin component 1
 k-point     1 :       0.2300   -0.1050   -0.1250
  band No.  band energies     occupation
    228      -1.8988      1.00000
    229      -1.8466      1.00000
    230      -1.8207      1.00000
    231      -1.8033      1.00000
    232      -1.7408      1.00000
    233       2.4736      1.00000
    234       3.0958      0.00000
    235       3.1288      0.00000
    236       3.1744      0.00000
    237       3.1792      0.00000
    238       3.2023      0.00000
    239       3.2414      0.00000
 spin component 2
 k-point     1 :       0.2300   -0.1050   -0.1250
  band No.  band energies     occupation
    227      -1.9237      1.00000
    228      -1.8715      1.00000
    229      -1.8291      1.00000
    230      -1.7971      1.00000
    231      -1.7797      1.00000
    232      -1.7173      1.00000
    233       2.9421      0.00000
    234       3.0997      0.00000
    235       3.1544      0.00000
    236       3.1779      0.00000
    237       3.1850      0.00000
    238       3.2106      0.00000
```

The mean potential at the atoms differs from the perfect cell's so that −0.157 eV is added to each, and the perfect cell's highest filled level, −1.996 eV, is taken away. The shares are from VASP's projections on the atoms.

| Spin | Band | Level (eV) | Filling | Atoms spanned | Largest shares |
|---|---|---|---|---|---|
| up | 233 | 4.31 | 1.00 | 4.3 | Cd59 46%, Cl23 6%, Cd56 6% |
| up | 234 | 4.93 | 0.00 | 1 | La60 100% |
| down | 232 | 0.12 | 1.00 | 9.3 | Cl5 26%, Cl4 11%, Cl8 8% |
| down | 233 | 4.78 | 0.00 | 7.8 | Cd59 31%, Cd56 12%, Cd58 7% |

The extra carrier sits on Cd59, 7.5 Å away, so this state is a polaron at a distance from the defect, and a nearer ion might bind it more strongly.

E_defect − E_perfect = −697.4807 − (−675.9502) = −21.530 eV.

With the second sampling of k the same atoms gave this.

```
   1 F= -.69745046E+03 E0= -.69745046E+03  d E =-.326445E-14  mag=     1.0000
```

There the difference is −697.4505 − (−675.9436) = −21.507 eV. The error bar is √(0.024² + 0.001²), which is rounded to 0.03 eV.

Against the pure elements, with E_F = 0, E_f = −21.530 + (−6.751) − (−29.510) = 1.23 ± 0.03 eV. It becomes 1.23 + (−8.11) − (−10.93) = 4.05 eV when Cl-rich and 1.23 + (−4.09) − (−4.89) = 2.04 eV when Cl-poor.

##### Charge −1

VASP printed this energy after each step of the relaxation, in eV, and then these last iterations.

```
   1 F= -.69448575E+03 E0= -.69448575E+03  d E =-.124583E-17
   1 F= -.69464824E+03 E0= -.69464824E+03  d E =-.694648E+03
   2 F= -.69470065E+03 E0= -.69470065E+03  d E =-.694701E+03
   3 F= -.69477453E+03 E0= -.69477453E+03  d E =-.694775E+03
   4 F= -.69484589E+03 E0= -.69484589E+03  d E =-.694846E+03
   5 F= -.69492266E+03 E0= -.69492266E+03  d E =-.694923E+03
   6 F= -.69501378E+03 E0= -.69501378E+03  d E =-.695014E+03
   7 F= -.69507778E+03 E0= -.69507778E+03  d E =-.695078E+03
   8 F= -.69515565E+03 E0= -.69515565E+03  d E =-.695156E+03
   9 F= -.69522849E+03 E0= -.69522849E+03  d E =-.695228E+03
  10 F= -.69523582E+03 E0= -.69523582E+03  d E =-.695236E+03
  11 F= -.69530174E+03 E0= -.69530174E+03  d E =-.695302E+03
  12 F= -.69534615E+03 E0= -.69534615E+03  d E =-.695346E+03
  13 F= -.69537711E+03 E0= -.69537711E+03  d E =-.695377E+03
  14 F= -.69539684E+03 E0= -.69539684E+03  d E =-.695397E+03
  15 F= -.69541618E+03 E0= -.69541618E+03  d E =-.695416E+03
  16 F= -.69542667E+03 E0= -.69542667E+03  d E =-.695427E+03
  17 F= -.69544029E+03 E0= -.69544029E+03  d E =-.695440E+03
  18 F= -.69544606E+03 E0= -.69544606E+03  d E =-.695446E+03
  19 F= -.69545081E+03 E0= -.69545081E+03  d E =-.695451E+03
  20 F= -.69545479E+03 E0= -.69545479E+03  d E =-.695455E+03
  21 F= -.69545903E+03 E0= -.69545903E+03  d E =-.695459E+03
   1 F= -.69546037E+03 E0= -.69546037E+03  d E =-.408541E-59
   1 F= -.69545148E+03 E0= -.69545148E+03  d E =-.455056E-14
   1 F= -.69546296E+03 E0= -.69546296E+03  d E =-.702605E-11

       N       E                     dE             d eps       ncg     rms          rms(c)
...
DAV:   7    -0.695465849776E+03    0.15151E-01   -0.83504E-02   520   0.617E-01    0.741E-01
DAV:   8    -0.695464148066E+03    0.17017E-02   -0.16777E-02   672   0.285E-01    0.397E-01
DAV:   9    -0.695463806739E+03    0.34133E-03   -0.31143E-03   568   0.118E-01    0.218E-01
DAV:  10    -0.695463133512E+03    0.67323E-03   -0.18054E-03   632   0.181E-01    0.661E-02
DAV:  11    -0.695462971574E+03    0.16194E-03   -0.27725E-03   600   0.164E-01    0.976E-02
DAV:  12    -0.695462956512E+03    0.15062E-04   -0.94021E-04   456   0.680E-02
   1 F= -.69546296E+03 E0= -.69546296E+03  d E =-.702605E-11

  free  energy   TOTEN  =      -695.46295651 eV
  energy  without entropy=     -695.46295651  energy(sigma->0) =     -695.46295651
```

It has 2 electrons more than the nominal charges would give. It started from the neutral state's atoms. In 25 steps F fell by 0.98 eV, E0 ended at −695.4630 eV, and the largest force ended at 0.036 eV/Å. Its electrons are even in number, and this run had no unpaired spins. The relaxation and the second sampling of k took 36 min of wall time on 16 CPU cores.

Its atoms are Cl 1 to 36, Ca 37 to 39, Rb 40 to 51, Sr 52 to 55, Cd 56 to 59 and La 60. These are the relaxed atoms nearest to the defect, and any others that moved far.

| Atom | From the defect (Å) | Offset x, y, z (Å) | Moved (Å) |
|---|---|---|---|
| La60 (the defect's) | 0.00 | 0.00 0.00 0.00 | 0.22 |
| Cl20 | 2.74 | 0.13 −2.69 −0.45 | 0.65 |
| Cl15 | 2.75 | 0.73 0.23 −2.65 | 0.39 |
| Cl31 | 2.76 | 2.62 −0.10 0.84 | 0.23 |
| Cl12 | 2.76 | 0.10 2.71 0.48 | 0.50 |
| Cl17 | 2.76 | −0.88 −0.33 2.60 | 0.21 |
| Cl13 | 2.78 | −2.65 0.24 −0.80 | 0.34 |
| Rb42 | 4.56 | 2.04 −2.98 2.79 | 0.19 |
| Rb46 | 4.59 | −2.57 −2.76 −2.61 | 0.16 |
| Rb43 | 4.78 | −2.86 2.77 2.65 | 0.11 |
| Rb51 | 4.85 | 2.66 2.97 −2.76 | 0.46 |
| Rb40 | 4.86 | 2.65 −2.97 −2.78 | 0.43 |
| Cl32 | 4.91 | 2.33 0.27 4.32 | 0.35 |
| Rb45 | 4.94 | −2.77 2.98 −2.81 | 0.40 |
| Rb49 | 4.97 | 2.87 3.08 2.65 | 0.50 |
| Cl35 | 5.15 | −4.49 −0.24 2.51 | 0.31 |
| Rb48 | 5.30 | −2.75 −2.90 3.48 | 0.78 |
| Cd58 | 5.50 | −0.05 −5.50 −0.14 | 0.32 |
| Cl27 | 5.53 | −0.59 −5.02 2.24 | 0.65 |
| Sr52 | 5.59 | 0.02 5.58 0.21 | 0.33 |
| Cl7 | 5.72 | −0.35 5.11 −2.55 | 0.65 |
| Cl2 | 5.85 | −5.21 −2.62 −0.41 | 0.39 |
| Cl11 | 5.89 | −0.55 2.64 5.23 | 0.35 |
| Cl19 | 6.02 | 0.13 −2.63 5.42 | 0.41 |
| Cd59 | 7.77 | −1.24 −5.58 5.27 | 1.05 |

VASP's levels round the last filled one were these, in eV.

```
 k-point     1 :       0.2300   -0.1050   -0.1250
  band No.  band energies     occupation
    228      -1.5717      2.00000
    229      -1.3389      2.00000
    230      -1.2140      2.00000
    231      -1.1575      2.00000
    232      -1.1230      2.00000
    233       1.2843      2.00000
    234       2.9494      0.00000
    235       3.0039      0.00000
    236       3.0237      0.00000
    237       3.0412      0.00000
    238       3.0592      0.00000
    239       3.1035      0.00000
```

The mean potential at the atoms differs from the perfect cell's so that −0.175 eV is added to each, and the perfect cell's highest filled level, −1.996 eV, is taken away. The shares are from VASP's projections on the atoms.

| Band | Level (eV) | Filling | Atoms spanned | Largest shares |
|---|---|---|---|---|
| 228 | 0.25 | 1.00 | 9.2 | Cl6 23%, Cl25 14%, Cl4 9% |
| 229 | 0.48 | 1.00 | 3.8 | Cl5 46%, Cl27 21%, Cl26 5% |
| 230 | 0.61 | 1.00 | 2.8 | Cl5 58%, Cl4 10%, Cl22 8% |
| 231 | 0.66 | 1.00 | 5.3 | Cl22 27%, Cl5 23%, Cl4 20% |
| 232 | 0.70 | 1.00 | 2.1 | Cl5 67%, Cl22 9%, Cl29 9% |
| 233 | 3.10 | 1.00 | 2.7 | Cd59 60%, Cl29 7%, Cl23 5% |
| 234 | 4.77 | 0.00 | 1 | La60 100% |

An extra carrier sits on Cd59, 7.8 Å away, so this state is a polaron at a distance from the defect, and a nearer ion might bind it more strongly.

VASP's potentials at the atoms were these, in eV.

```
       1 -97.7260       2 -98.0162       3 -98.0290       4 -97.4379       5 -96.5642
       6 -97.7419       7 -97.8073       8 -98.0085       9 -97.7718      10 -97.9975
      11 -97.7142      12 -98.5210      13 -98.5370      14 -97.8380      15 -98.3955
      16 -97.9739      17 -98.3980      18 -98.0231      19 -97.2894      20 -98.3858
      21 -98.0073      22 -97.2609      23 -97.3721      24 -97.8248      25 -97.7770
      26 -97.9007      27 -97.4484      28 -97.8955      29 -97.2551      30 -98.0580
      31 -98.4101      32 -97.6789      33 -97.9341      34 -97.8671      35 -97.8599
      36 -98.0216      37 -52.1483      38 -51.8673      39 -52.5408      40 -16.6816
      41 -16.3560      42 -16.3400      43 -16.4130      44 -16.5653      45 -16.5902
      46 -16.5299      47 -16.4901      48 -16.4197      49 -16.4826      50 -16.2884
      51 -16.5516      52 -44.4032      53 -44.1911      54 -44.1169      55 -44.3773
      56 -46.1306      57 -46.4031      58 -46.1542      59 -44.3888      60-109.4960
```

Cd59, 7.8 Å away, lies 1.9 V from the far atoms' median. So the alignment leaves out Cl4, Cl5, Cl19, Cl23, Cl27, Cl29, Rb48 and Cd59.

The point-charge model gives +0.153 eV for the images. Beyond 5.23 Å the 33 remaining far atoms' potentials differ from the model's by −0.212 V, with a scatter of 0.195 V. So E_corr = 0.153 − (−1)(−0.212) = −0.059 eV.

E_defect − E_perfect = −695.4630 − (−675.9502) = −19.513 eV.

With the second sampling of k the same atoms gave this.

```
   1 F= -.69547625E+03 E0= -.69547625E+03  d E =-.646965E-30
```

There the difference is −695.4763 − (−675.9436) = −19.533 eV. The error bar is √(0.020² + 0.195² + 0.001²), which is rounded to 0.20 eV.

Against the pure elements, with E_F = 0, E_f = −19.513 + (−0.059) + (−6.751) − (−29.510) + (−1)(−2.502) = 5.69 ± 0.20 eV. It becomes 5.69 + (−8.11) − (−10.93) = 8.51 eV when Cl-rich and 5.69 + (−4.09) − (−4.89) = 6.50 eV when Cl-poor.

##### Its transition levels

Its lowest states cross where E_F = (5.69 − (−3.85))/2 = 4.77 eV, from +1 to −1.

#### The Y-on-Cd substitute, on site Cd2

##### Charge +1

VASP printed this energy after each step of the relaxation, in eV, and then these last iterations.

```
   1 F= -.68165239E+03 E0= -.68165239E+03  d E =-.905119E-19
   1 F= -.68190511E+03 E0= -.68190511E+03  d E =-.681905E+03
   2 F= -.68193822E+03 E0= -.68193822E+03  d E =-.681938E+03
   3 F= -.68195105E+03 E0= -.68195105E+03  d E =-.681951E+03
   4 F= -.68195624E+03 E0= -.68195624E+03  d E =-.681956E+03
   5 F= -.68195877E+03 E0= -.68195877E+03  d E =-.681959E+03
   1 F= -.68196022E+03 E0= -.68196022E+03  d E =-.119528E-32
   1 F= -.68190691E+03 E0= -.68190691E+03  d E =-.259515E-16
   1 F= -.68196292E+03 E0= -.68196292E+03  d E =-.197331E-32

       N       E                     dE             d eps       ncg     rms          rms(c)
...
DAV:   8    -0.681965554638E+03    0.99130E-02   -0.44623E-02   520   0.534E-01    0.667E-01
DAV:   9    -0.681964676801E+03    0.87784E-03   -0.15275E-02   656   0.243E-01    0.363E-01
DAV:  10    -0.681963577629E+03    0.10992E-02   -0.32113E-03   664   0.194E-01    0.161E-01
DAV:  11    -0.681962796427E+03    0.78120E-03   -0.24615E-03   544   0.212E-01    0.162E-01
DAV:  12    -0.681962927747E+03   -0.13132E-03   -0.27985E-03   512   0.995E-02    0.131E-01
DAV:  13    -0.681962924269E+03    0.34778E-05   -0.22250E-04   312   0.299E-02
   1 F= -.68196292E+03 E0= -.68196292E+03  d E =-.197331E-32

  free  energy   TOTEN  =      -681.96292427 eV
  energy  without entropy=     -681.96292427  energy(sigma->0) =     -681.96292427
```

At this charge every ion could keep its nominal one. It started from the perfect crystal's positions, slightly shaken. In 9 steps F fell by 0.31 eV, E0 ended at −681.9629 eV, and the largest force ended at 0.031 eV/Å. Its electrons are even in number, and this run had no unpaired spins. The relaxation and the second sampling of k took 16 min of wall time on 16 CPU cores.

Its atoms are Cl 1 to 36, Ca 37 to 40, Rb 41 to 52, Sr 53 to 56, Y 57 and Cd 58 to 60. These are the relaxed atoms nearest to the defect, and any others that moved far.

| Atom | From the defect (Å) | Offset x, y, z (Å) | Moved (Å) |
|---|---|---|---|
| Y57 (the defect's) | 0.00 | 0.00 0.00 0.00 | 0.02 |
| Cl36 | 2.61 | 2.48 −0.07 −0.82 | 0.11 |
| Cl18 | 2.61 | −2.49 −0.04 0.81 | 0.10 |
| Cl16 | 2.62 | −0.81 −0.07 −2.49 | 0.09 |
| Cl10 | 2.62 | 0.03 2.62 −0.07 | 0.05 |
| Cl15 | 2.63 | 0.72 −0.07 2.53 | 0.07 |
| Cl21 | 2.63 | 0.00 −2.63 0.01 | 0.05 |
| Rb52 | 4.65 | 2.68 2.70 2.67 | 0.21 |
| Rb51 | 4.69 | 2.60 2.79 −2.73 | 0.20 |
| Rb46 | 4.72 | −2.74 2.73 2.70 | 0.19 |
| Rb47 | 4.73 | −2.63 −2.89 2.66 | 0.17 |
| Rb45 | 4.73 | −2.65 2.75 −2.80 | 0.14 |
| Rb41 | 4.85 | 2.66 −2.83 2.92 | 0.29 |
| Rb42 | 4.91 | 2.82 −2.95 −2.73 | 0.16 |

VASP's levels round the last filled one were these, in eV.

```
 k-point     1 :       0.2300   -0.1050   -0.1250
  band No.  band energies     occupation
    226      -2.0145      2.00000
    227      -2.0107      2.00000
    228      -2.0007      2.00000
    229      -1.9915      2.00000
    230      -1.9801      2.00000
    231      -1.9132      2.00000
    232       3.0561      0.00000
    233       3.5061      0.00000
    234       3.5649      0.00000
    235       3.5890      0.00000
    236       3.6250      0.00000
    237       4.0774      0.00000
```

The mean potential at the atoms differs from the perfect cell's so that −0.046 eV is added to each, and the perfect cell's highest filled level, −1.996 eV, is taken away. The shares are from VASP's projections on the atoms.

| Band | Level (eV) | Filling | Atoms spanned | Largest shares |
|---|---|---|---|---|
| 231 | 0.04 | 1.00 | 13.7 | Cl27 16%, Cl23 11%, Cl4 9% |
| 232 | 5.01 | 0.00 | 7.4 | Cd60 30%, Cd58 17%, Cd59 9% |

VASP's potentials at the atoms were these, in eV.

```
       1 -97.8352       2 -97.8542       3 -98.0104       4 -98.0101       5 -97.9434
       6 -97.9885       7 -97.9359       8 -98.0076       9 -97.7842      10 -98.4098
      11 -97.8524      12 -97.8756      13 -97.7137      14 -97.7774      15 -98.3797
      16 -98.3734      17 -97.7470      18 -98.4186      19 -97.9798      20 -97.8953
      21 -98.4744      22 -97.8914      23 -97.9117      24 -98.0130      25 -97.9405
      26 -97.9958      27 -97.9450      28 -97.9429      29 -97.9726      30 -97.8984
      31 -97.7414      32 -97.7772      33 -97.7934      34 -97.8066      35 -97.7303
      36 -98.4166      37 -52.2610      38 -52.2856      39 -52.3740      40 -52.2376
      41 -16.5929      42 -16.5714      43 -16.4548      44 -16.4884      45 -16.5780
      46 -16.5444      47 -16.6223      48 -16.5829      49 -16.4047      50 -16.4703
      51 -16.5667      52 -16.5629      53 -44.2442      54 -44.3959      55 -44.2864
      56 -44.4025      57 -44.8259      58 -46.3543      59 -46.2614      60 -46.3368
```

The point-charge model gives +0.153 eV for the images. Beyond 5.23 Å the 39 far atoms' potentials differ from the model's by −0.049 V, with a scatter of 0.041 V. So E_corr = 0.153 − (+1)(−0.049) = +0.202 eV.

E_defect − E_perfect = −681.9629 − (−675.9502) = −6.013 eV.

With the second sampling of k the same atoms gave this.

```
   1 F= -.68197977E+03 E0= -.68197977E+03  d E =-.432581E-48
```

There the difference is −681.9798 − (−675.9436) = −6.036 eV. The error bar is √(0.023² + 0.041² + 0.001²), which is rounded to 0.05 eV.

Against the pure elements, with E_F = 0, E_f = −6.013 + (0.202) + (−19.721) − (−20.040) + (+1)(−2.502) = −7.99 ± 0.05 eV. It becomes −7.99 + (−4.00) − (−10.14) = −1.85 eV when Cl-rich and −7.99 + (0.03) − (−4.10) = −3.86 eV when Cl-poor.

##### Charge 0

VASP printed this energy after each step of the relaxation, in eV, and then these last iterations.

```
   1 F= -.67840449E+03 E0= -.67840449E+03  d E =-.196297E-05  mag=     0.9993
   1 F= -.67893195E+03 E0= -.67893195E+03  d E =-.678932E+03  mag=     1.0013
   2 F= -.67904341E+03 E0= -.67904341E+03  d E =-.679043E+03  mag=     0.9992
   3 F= -.67908439E+03 E0= -.67908439E+03  d E =-.679084E+03  mag=     1.0015
   4 F= -.67910222E+03 E0= -.67910222E+03  d E =-.679102E+03  mag=     0.9995
   5 F= -.67912209E+03 E0= -.67912209E+03  d E =-.679122E+03  mag=     0.9993
   6 F= -.67912946E+03 E0= -.67912946E+03  d E =-.679129E+03  mag=     0.9999
   7 F= -.67913514E+03 E0= -.67913514E+03  d E =-.679135E+03  mag=     1.0003
   1 F= -.67913836E+03 E0= -.67913836E+03  d E =-.230930E-54  mag=     1.0000
   1 F= -.67912967E+03 E0= -.67912967E+03  d E =-.116187E-13  mag=     1.0000
   1 F= -.67914315E+03 E0= -.67914315E+03  d E =-.240293E-62  mag=     1.0000
   1 F= -.67914594E+03 E0= -.67914594E+03  d E =-.337115E-11  mag=     1.0000
   1 F= -.67915294E+03 E0= -.67915294E+03  d E =-.859776E-15  mag=     1.0000
   1 F= -.67914040E+03 E0= -.67914040E+03  d E =-.965651E-39  mag=     1.0000
   1 F= -.67916204E+03 E0= -.67916204E+03  d E =-.433816E-14  mag=     1.0000
   1 F= -.67916842E+03 E0= -.67916842E+03  d E =-.101419E-14  mag=     1.0000
   1 F= -.67917474E+03 E0= -.67917474E+03  d E =-.869205E-31  mag=     1.0000
   1 F= -.67918389E+03 E0= -.67918389E+03  d E =-.296211E-29  mag=     1.0000
   1 F= -.67918874E+03 E0= -.67918874E+03  d E =-.711426E-38  mag=     1.0000

       N       E                     dE             d eps       ncg     rms          rms(c)
...
DAV:   9    -0.679193087393E+03    0.10245E-01   -0.53907E-02  1152   0.560E-01    0.277E-01
DAV:  10    -0.679187923271E+03    0.51641E-02   -0.21413E-02  1256   0.531E-01    0.134E-01
DAV:  11    -0.679189115159E+03   -0.11919E-02   -0.17082E-02  1048   0.237E-01    0.281E-01
DAV:  12    -0.679188923244E+03    0.19192E-03   -0.12893E-03  1112   0.584E-02    0.196E-01
DAV:  13    -0.679188783877E+03    0.13937E-03   -0.29051E-04   640   0.347E-02    0.124E-01
DAV:  14    -0.679188741886E+03    0.41991E-04   -0.56070E-04   824   0.446E-02
   1 F= -.67918874E+03 E0= -.67918874E+03  d E =-.711426E-38  mag=     1.0000

  free  energy   TOTEN  =      -679.18874189 eV
  energy  without entropy=     -679.18874189  energy(sigma->0) =     -679.18874189
```

It has 1 electron more than the nominal charges would give. It started from PET-MAD's structure, with the bonds round one or two ions bent to hold the extra charge, slightly shaken. In 19 steps F fell by 0.78 eV, E0 ended at −679.1887 eV, and the largest force ended at 0.030 eV/Å. The cell's moment is 1.00 μB. The relaxation and the second sampling of k took 83 min of wall time on 16 CPU cores.

Its atoms are Cl 1 to 36, Ca 37 to 40, Rb 41 to 52, Sr 53 to 56, Y 57 and Cd 58 to 60. These are the relaxed atoms nearest to the defect, and any others that moved far or hold much spin, with the moments that VASP found in their spheres.

| Atom | From the defect (Å) | Offset x, y, z (Å) | Moved (Å) | Moment (μB) |
|---|---|---|---|---|
| Y57 (the defect's) | 0.00 | 0.00 0.00 0.00 | 0.04 | 0.00 |
| Cl36 | 2.60 | 2.46 −0.04 −0.85 | 0.11 | 0.00 |
| Cl10 | 2.62 | 0.00 2.61 −0.15 | 0.12 | 0.00 |
| Cl16 | 2.62 | −0.82 −0.28 −2.47 | 0.31 | 0.00 |
| Cl21 | 2.62 | 0.06 −2.61 0.30 | 0.35 | 0.00 |
| Cl18 | 2.63 | −2.51 0.06 0.77 | 0.13 | 0.00 |
| Cl15 | 2.63 | 0.74 0.06 2.52 | 0.14 | 0.00 |
| Rb45 | 4.56 | −2.58 2.64 −2.68 | 0.12 | 0.00 |
| Rb52 | 4.70 | 2.67 2.77 2.70 | 0.26 | 0.00 |
| Rb47 | 4.71 | −2.76 −2.79 2.60 | 0.27 | 0.00 |
| Rb51 | 4.73 | 2.51 2.94 −2.73 | 0.23 | 0.00 |
| Rb46 | 4.75 | −2.73 2.79 2.71 | 0.22 | 0.00 |
| Rb41 | 4.79 | 2.62 −2.82 2.84 | 0.27 | 0.00 |
| Rb42 | 5.08 | 2.98 −3.01 −2.79 | 0.36 | 0.00 |
| Rb48 | 5.33 | −2.72 −2.93 −3.52 | 0.83 | 0.00 |
| Cl3 | 5.77 | 5.01 −2.85 0.23 | 0.41 | 0.00 |
| Cl1 | 6.04 | 0.40 −2.89 −5.29 | 0.38 | 0.00 |
| Cd60 | 7.58 | 0.03 5.43 −5.28 | 0.07 | 0.31 |
| Cl19 | 7.89 | 4.98 −2.66 −5.50 | 0.35 | 0.03 |
| Cl5 | 8.38 | −2.43 −5.29 −6.03 | 0.35 | 0.04 |
| Rb50 | 8.53 | −2.36 2.65 −7.75 | 0.31 | 0.00 |

VASP's levels round the last filled one were these, in eV.

```
 spin component 1
 k-point     1 :       0.2300   -0.1050   -0.1250
  band No.  band energies     occupation
    227      -1.9710      1.00000
    228      -1.9052      1.00000
    229      -1.8836      1.00000
    230      -1.8552      1.00000
    231      -1.8123      1.00000
    232       2.3443      1.00000
    233       3.4545      0.00000
    234       3.5223      0.00000
    235       3.5628      0.00000
    236       3.5756      0.00000
    237       3.8434      0.00000
    238       4.4215      0.00000
 spin component 2
 k-point     1 :       0.2300   -0.1050   -0.1250
  band No.  band energies     occupation
    226      -1.9912      1.00000
    227      -1.9436      1.00000
    228      -1.8834      1.00000
    229      -1.8605      1.00000
    230      -1.8309      1.00000
    231      -1.7837      1.00000
    232       2.8939      0.00000
    233       3.4954      0.00000
    234       3.5319      0.00000
    235       3.5662      0.00000
    236       3.6096      0.00000
    237       4.0046      0.00000
```

The mean potential at the atoms differs from the perfect cell's so that −0.077 eV is added to each, and the perfect cell's highest filled level, −1.996 eV, is taken away. The shares are from VASP's projections on the atoms.

| Spin | Band | Level (eV) | Filling | Atoms spanned | Largest shares |
|---|---|---|---|---|---|
| up | 231 | 0.11 | 1.00 | 9 | Cl23 27%, Cl27 10%, Cl6 8% |
| up | 232 | 4.26 | 1.00 | 3.9 | Cd60 48%, Cl5 7%, Cd58 6% |
| up | 233 | 5.37 | 0.00 | 6 | Y57 32%, Cd58 19%, Cd59 16% |
| down | 231 | 0.14 | 1.00 | 8 | Cl23 30%, Cl5 10%, Cl27 10% |
| down | 232 | 4.81 | 0.00 | 5.2 | Cd60 41%, Cd58 10%, Cd59 9% |

The extra carrier sits on Cd60, 7.6 Å away, so this state is a polaron at a distance from the defect, and a nearer ion might bind it more strongly.

E_defect − E_perfect = −679.1887 − (−675.9502) = −3.239 eV.

With the second sampling of k the same atoms gave this.

```
   1 F= -.67919056E+03 E0= -.67919056E+03  d E =-.416642E-14  mag=     1.0001
```

There the difference is −679.1906 − (−675.9436) = −3.247 eV. The error bar is √(0.008² + 0.004²), which is rounded to 0.01 eV.

Against the pure elements, with E_F = 0, E_f = −3.239 + (−19.721) − (−20.040) = −2.92 ± 0.01 eV. It becomes −2.92 + (−4.00) − (−10.14) = 3.23 eV when Cl-rich and −2.92 + (0.03) − (−4.10) = 1.21 eV when Cl-poor.

##### Charge −1

VASP printed this energy after each step of the relaxation, in eV, and then these last iterations.

```
   1 F= -.67618139E+03 E0= -.67618139E+03  d E =-.665580E-18
   1 F= -.67643031E+03 E0= -.67643031E+03  d E =-.676430E+03
   2 F= -.67652357E+03 E0= -.67652357E+03  d E =-.676524E+03
   3 F= -.67665795E+03 E0= -.67665795E+03  d E =-.676658E+03
   4 F= -.67676009E+03 E0= -.67676009E+03  d E =-.676760E+03
   5 F= -.67685448E+03 E0= -.67685448E+03  d E =-.676854E+03
   6 F= -.67693843E+03 E0= -.67693843E+03  d E =-.676938E+03
   7 F= -.67699702E+03 E0= -.67699702E+03  d E =-.676997E+03
   8 F= -.67705944E+03 E0= -.67705944E+03  d E =-.677059E+03
   9 F= -.67711522E+03 E0= -.67711522E+03  d E =-.677115E+03
  10 F= -.67716770E+03 E0= -.67716770E+03  d E =-.677168E+03
  11 F= -.67720270E+03 E0= -.67720270E+03  d E =-.677203E+03
  12 F= -.67720711E+03 E0= -.67720711E+03  d E =-.677207E+03
  13 F= -.67723717E+03 E0= -.67723717E+03  d E =-.677237E+03
  14 F= -.67724616E+03 E0= -.67724616E+03  d E =-.677246E+03
  15 F= -.67725710E+03 E0= -.67725710E+03  d E =-.677257E+03
  16 F= -.67726342E+03 E0= -.67726342E+03  d E =-.677263E+03
  17 F= -.67726879E+03 E0= -.67726879E+03  d E =-.677269E+03
  18 F= -.67727140E+03 E0= -.67727140E+03  d E =-.677271E+03
   1 F= -.67727326E+03 E0= -.67727326E+03  d E =-.455102E-13

       N       E                     dE             d eps       ncg     rms          rms(c)
...
DAV:   3    -0.677272513651E+03    0.16425E+00   -0.71807E-01   512   0.164E+00    0.137E+00
DAV:   4    -0.677275462306E+03   -0.29487E-02   -0.20502E-01   512   0.905E-01    0.106E+00
DAV:   5    -0.677275462428E+03   -0.12232E-06   -0.17187E-02   592   0.291E-01    0.512E-01
DAV:   6    -0.677273844812E+03    0.16176E-02   -0.29356E-03   568   0.129E-01    0.228E-01
DAV:   7    -0.677273286069E+03    0.55874E-03   -0.17164E-03   480   0.121E-01    0.130E-01
DAV:   8    -0.677273259418E+03    0.26651E-04   -0.11312E-03   528   0.724E-02
   1 F= -.67727326E+03 E0= -.67727326E+03  d E =-.455102E-13

  free  energy   TOTEN  =      -677.27325942 eV
  energy  without entropy=     -677.27325942  energy(sigma->0) =     -677.27325942
```

It has 2 electrons more than the nominal charges would give. It started from the neutral state's atoms. In 20 steps F fell by 1.09 eV, E0 ended at −677.2733 eV, and the largest force ended at 0.030 eV/Å. Its electrons are even in number, and this run had no unpaired spins. The relaxation and the second sampling of k took 26 min of wall time on 16 CPU cores.

Its atoms are Cl 1 to 36, Ca 37 to 40, Rb 41 to 52, Sr 53 to 56, Y 57 and Cd 58 to 60. These are the relaxed atoms nearest to the defect, and any others that moved far.

| Atom | From the defect (Å) | Offset x, y, z (Å) | Moved (Å) |
|---|---|---|---|
| Y57 (the defect's) | 0.00 | 0.00 0.00 0.00 | 0.22 |
| Cl16 | 2.60 | −0.77 −0.68 −2.39 | 0.77 |
| Cl36 | 2.61 | 2.45 −0.17 −0.87 | 0.27 |
| Cl10 | 2.62 | 0.03 2.60 −0.26 | 0.23 |
| Cl15 | 2.64 | 0.78 0.28 2.50 | 0.32 |
| Cl18 | 2.64 | −2.52 0.21 0.75 | 0.36 |
| Cl21 | 2.64 | 0.00 −2.58 0.59 | 0.76 |
| Rb45 | 4.62 | −2.72 2.70 −2.59 | 0.42 |
| Rb47 | 4.69 | −2.84 −2.69 2.58 | 0.56 |
| Rb51 | 4.69 | 2.49 2.95 −2.66 | 0.29 |
| Rb46 | 4.81 | −2.62 2.95 2.76 | 0.44 |
| Rb41 | 4.82 | 2.66 −2.94 2.75 | 0.37 |
| Rb52 | 4.88 | 2.70 2.98 2.77 | 0.46 |
| Cl29 | 5.03 | −0.18 2.32 −4.46 | 1.15 |
| Sr55 | 5.13 | 0.27 −0.29 −5.12 | 0.36 |
| Cl34 | 5.15 | −4.33 −0.40 −2.75 | 0.40 |
| Sr54 | 5.34 | −0.06 −5.33 −0.26 | 0.33 |
| Rb42 | 5.40 | 3.33 −3.10 −2.91 | 0.53 |
| Rb48 | 5.50 | −2.59 −3.09 −3.74 | 0.99 |
| Cl20 | 5.51 | −0.06 −2.61 4.85 | 0.35 |
| Cd58 | 5.53 | 0.02 5.53 0.07 | 0.37 |
| Cl28 | 5.75 | 5.03 2.76 −0.34 | 0.44 |
| Cl3 | 5.75 | 5.02 −2.78 0.38 | 0.72 |
| Cl12 | 5.85 | −0.19 2.75 5.16 | 0.43 |
| Cd60 | 7.42 | 1.12 5.01 −5.36 | 1.04 |

These pairs are much closer than any of their kind in the perfect crystal: Rb–Cd at 3.61 Å and Rb–Cd at 3.66 Å.

VASP's levels round the last filled one were these, in eV.

```
 k-point     1 :       0.2300   -0.1050   -0.1250
  band No.  band energies     occupation
    227      -1.6621      2.00000
    228      -1.5041      2.00000
    229      -1.3709      2.00000
    230      -1.3320      2.00000
    231      -1.2997      2.00000
    232       1.0537      2.00000
    233       3.4052      0.00000
    234       3.4391      0.00000
    235       3.4792      0.00000
    236       3.5854      0.00000
    237       3.7564      0.00000
    238       4.2998      0.00000
```

The mean potential at the atoms differs from the perfect cell's so that −0.089 eV is added to each, and the perfect cell's highest filled level, −1.996 eV, is taken away. The shares are from VASP's projections on the atoms.

| Band | Level (eV) | Filling | Atoms spanned | Largest shares |
|---|---|---|---|---|
| 227 | 0.24 | 1.00 | 10.4 | Cl27 18%, Cl8 17%, Cl7 11% |
| 228 | 0.40 | 1.00 | 4.3 | Cl23 44%, Cl4 17%, Cl24 6% |
| 229 | 0.54 | 1.00 | 3.3 | Cl23 52%, Cl27 13%, Cl9 10% |
| 230 | 0.57 | 1.00 | 5 | Cl23 29%, Cl9 26%, Cl27 19% |
| 231 | 0.61 | 1.00 | 2.8 | Cl23 57%, Cl29 13%, Cl9 7% |
| 232 | 2.96 | 1.00 | 2.6 | Cd60 61%, Cl29 7%, Cl27 5% |
| 233 | 5.31 | 0.00 | 1.4 | Y57 83% |

An extra carrier sits on Cd60, 7.4 Å away, so this state is a polaron at a distance from the defect, and a nearer ion might bind it more strongly.

VASP's potentials at the atoms were these, in eV.

```
       1 -97.8426       2 -98.0771       3 -98.0822       4 -97.5643       5 -97.4675
       6 -98.1012       7 -97.8577       8 -97.8281       9 -97.4201      10 -98.4368
      11 -97.8196      12 -97.9740      13 -98.0029      14 -97.7295      15 -98.5164
      16 -98.3884      17 -97.9121      18 -98.6637      19 -97.3325      20 -98.0616
      21 -98.5597      22 -97.9435      23 -96.7680      24 -97.9725      25 -97.9049
      26 -97.9780      27 -97.5228      28 -98.1324      29 -97.2832      30 -98.0210
      31 -97.9634      32 -97.9297      33 -97.9674      34 -97.9102      35 -97.9989
      36 -98.5418      37 -52.2152      38 -52.0002      39 -52.5924      40 -52.5169
      41 -16.7311      42 -16.4379      43 -16.3626      44 -16.7136      45 -16.4572
      46 -16.6589      47 -16.6443      48 -16.5360      49 -16.5577      50 -16.4154
      51 -16.4496      52 -16.6968      53 -44.3185      54 -44.6227      55 -44.2523
      56 -44.6901      57 -44.9692      58 -46.2617      59 -46.2145      60 -44.5578
```

Cd60, 7.4 Å away, lies 1.8 V from the far atoms' median. So the alignment leaves out Cl4, Cl5, Cl19, Cl23, Cl27, Rb44, Rb48 and Cd60.

The point-charge model gives +0.153 eV for the images. Beyond 5.23 Å the 32 remaining far atoms' potentials differ from the model's by −0.131 V, with a scatter of 0.186 V. So E_corr = 0.153 − (−1)(−0.131) = +0.022 eV.

E_defect − E_perfect = −677.2733 − (−675.9502) = −1.323 eV.

With the second sampling of k the same atoms gave this.

```
   1 F= -.67730722E+03 E0= -.67730722E+03  d E =-.913178E-53
```

There the difference is −677.3072 − (−675.9436) = −1.364 eV. The error bar is √(0.041² + 0.186² + 0.003²), which is rounded to 0.19 eV.

Against the pure elements, with E_F = 0, E_f = −1.323 + (0.022) + (−19.721) − (−20.040) + (−1)(−2.502) = 1.52 ± 0.19 eV. It becomes 1.52 + (−4.00) − (−10.14) = 7.67 eV when Cl-rich and 1.52 + (0.03) − (−4.10) = 5.65 eV when Cl-poor.

##### Its transition levels

Its lowest states cross where E_F = (1.52 − (−7.99))/2 = 4.76 eV, from +1 to −1.

#### The Na-on-Cd substitute, on site Cd4

##### Charge 0

VASP printed this energy after each step of the relaxation, in eV, and then these last iterations.

```
   1 F= -.65756166E+03 E0= -.65755724E+03  d E =-.885746E-02  mag=     1.0069
   1 F= -.65827516E+03 E0= -.65827216E+03  d E =-.658275E+03  mag=     1.0168
   2 F= -.65839913E+03 E0= -.65839695E+03  d E =-.658399E+03  mag=     0.9961
   3 F= -.65843398E+03 E0= -.65843107E+03  d E =-.658434E+03  mag=     0.9877
   4 F= -.65845577E+03 E0= -.65845165E+03  d E =-.658456E+03  mag=     1.0006
   5 F= -.65847460E+03 E0= -.65846977E+03  d E =-.658475E+03  mag=     1.0084
   6 F= -.65848721E+03 E0= -.65848260E+03  d E =-.658487E+03  mag=     1.0040
   7 F= -.65850080E+03 E0= -.65849633E+03  d E =-.658501E+03  mag=     1.0002
   8 F= -.65850748E+03 E0= -.65850304E+03  d E =-.658507E+03  mag=     1.0034
   9 F= -.65851060E+03 E0= -.65850653E+03  d E =-.658511E+03  mag=     0.9967
  10 F= -.65851273E+03 E0= -.65850858E+03  d E =-.658513E+03  mag=     1.0013
   1 F= -.65851374E+03 E0= -.65850957E+03  d E =-.834440E-02  mag=     1.0000

       N       E                     dE             d eps       ncg     rms          rms(c)
...
DAV:   6    -0.658513563602E+03   -0.68598E-03   -0.24627E-02  1072   0.249E-01    0.467E-01
DAV:   7    -0.658514553179E+03   -0.98958E-03   -0.75446E-03  1072   0.167E-01    0.528E-01
DAV:   8    -0.658514281878E+03    0.27130E-03   -0.30318E-03   960   0.113E-01    0.538E-01
DAV:   9    -0.658513418377E+03    0.86350E-03   -0.98707E-03  1152   0.133E-01    0.161E-01
DAV:  10    -0.658513730781E+03   -0.31240E-03   -0.16015E-03   960   0.802E-02    0.137E-01
DAV:  11    -0.658513741089E+03   -0.10308E-04   -0.32077E-04   640   0.384E-02
   1 F= -.65851374E+03 E0= -.65850957E+03  d E =-.834440E-02  mag=     1.0000

  free  energy   TOTEN  =      -658.51374109 eV
  energy  without entropy=     -658.50539669  energy(sigma->0) =     -658.50956889
```

It started from PET-MAD's structure, with the bonds round one or two ions bent to hold the extra charge, slightly shaken. In 12 steps F fell by 0.95 eV, E0 ended at −658.5096 eV, and the largest force ended at 0.017 eV/Å. The cell's moment is 1.00 μB. The relaxation and the second sampling of k took 30 min of wall time on 16 CPU cores.

Its atoms are Na 1, Cl 2 to 37, Ca 38 to 41, Rb 42 to 53, Sr 54 to 57 and Cd 58 to 60. These are the relaxed atoms nearest to the defect, and any others that moved far or hold much spin, with the moments that VASP found in their spheres.

| Atom | From the defect (Å) | Offset x, y, z (Å) | Moved (Å) | Moment (μB) |
|---|---|---|---|---|
| Na1 (the defect's) | 0.00 | 0.00 0.00 0.00 | 0.05 | 0.00 |
| Cl6 | 2.66 | 2.61 −0.01 −0.54 | 0.07 | 0.10 |
| Cl24 | 2.66 | −2.60 −0.08 0.56 | 0.06 | 0.10 |
| Cl30 | 2.69 | 0.01 −2.69 0.03 | 0.06 | 0.06 |
| Cl20 | 2.72 | −0.03 2.72 0.08 | 0.07 | 0.03 |
| Cl28 | 2.75 | −0.60 0.04 −2.68 | 0.13 | 0.07 |
| Cl5 | 2.78 | 0.55 −0.06 2.72 | 0.10 | 0.09 |
| Rb44 | 4.28 | 2.17 2.63 −2.58 | 0.04 | 0.00 |
| Rb43 | 4.43 | −2.46 2.61 2.59 | 0.09 | 0.00 |
| Rb49 | 4.43 | 2.57 2.60 2.50 | 0.14 | 0.00 |
| Rb50 | 4.44 | −2.61 2.64 −2.43 | 0.15 | 0.00 |
| Rb46 | 4.48 | −2.48 −2.71 2.56 | 0.11 | 0.00 |
| Rb51 | 4.53 | −2.51 −2.74 −2.60 | 0.06 | 0.00 |
| Rb52 | 4.55 | 2.47 −2.74 2.67 | 0.05 | 0.00 |

VASP's levels round the last filled one were these, in eV.

```
 spin component 1
 k-point     1 :       0.2300   -0.1050   -0.1250
  band No.  band energies     occupation
    225      -2.1433      1.00000
    226      -2.1350      1.00000
    227      -2.1258      1.00000
    228      -2.1112      1.00000
    229      -2.0994      1.00000
    230      -2.0817      1.00000
    231       3.1431      0.00000
    232       3.4948      0.00000
    233       3.9001      0.00000
    234       4.4796      0.00000
    235       4.6914      0.00000
    236       4.7718      0.00000
 spin component 2
 k-point     1 :       0.2300   -0.1050   -0.1250
  band No.  band energies     occupation
    224      -2.1217      1.00000
    225      -2.1023      1.00000
    226      -2.0762      1.00000
    227      -2.0708      0.99999
    228      -2.0348      0.95505
    229      -2.0259      0.85704
    230      -1.9983      0.18792
    231       3.1542      0.00000
    232       3.5117      0.00000
    233       3.9146      0.00000
    234       4.4868      0.00000
    235       4.6932      0.00000
```

The mean potential at the atoms differs from the perfect cell's so that +0.037 eV is added to each, and the perfect cell's highest filled level, −1.996 eV, is taken away. The shares are from VASP's projections on the atoms.

| Spin | Band | Level (eV) | Filling | Atoms spanned | Largest shares |
|---|---|---|---|---|---|
| up | 230 | −0.05 | 1.00 | 15 | Cl17 13%, Cl35 12%, Cl37 10% |
| up | 231 | 5.18 | 0.00 | 5.9 | Cd59 29%, Cd58 27%, Cl5 4% |
| down | 229 | 0.01 | 0.86 | 11.2 | Cl24 17%, Cl6 13%, Cl30 12% |
| down | 230 | 0.04 | 0.19 | 15.1 | Cl24 12%, Cl6 12%, Cl5 12% |

The orbital that holds the hole, or part of it, spans 15.1 atoms and lies near the valence band's edge, so the hole has gone to the band. From this start the defect doesn't localise that carrier, so this isn't counted as a charge state of its own. The carrier is taken as free, which leaves out any weaker binding.

##### Charge −1

VASP printed this energy after each step of the relaxation, in eV, and then these last iterations.

```
   1 F= -.66004244E+03 E0= -.66004244E+03  d E =-.295909E-11
   1 F= -.66042141E+03 E0= -.66042141E+03  d E =-.660421E+03
   2 F= -.66044811E+03 E0= -.66044811E+03  d E =-.660448E+03
   3 F= -.66045561E+03 E0= -.66045561E+03  d E =-.660456E+03
   4 F= -.66046168E+03 E0= -.66046168E+03  d E =-.660462E+03
   1 F= -.66046342E+03 E0= -.66046342E+03  d E =-.266803E-13

       N       E                     dE             d eps       ncg     rms          rms(c)
...
DAV:   3    -0.660461965995E+03    0.20320E+00   -0.92825E-01   520   0.182E+00    0.123E+00
DAV:   4    -0.660466268736E+03   -0.43027E-02   -0.18468E-01   608   0.855E-01    0.114E+00
DAV:   5    -0.660465919702E+03    0.34903E-03   -0.14064E-02   592   0.244E-01    0.467E-01
DAV:   6    -0.660463827375E+03    0.20923E-02   -0.40794E-03   536   0.150E-01    0.187E-01
DAV:   7    -0.660463404711E+03    0.42266E-03   -0.19724E-03   520   0.107E-01    0.157E-01
DAV:   8    -0.660463415600E+03   -0.10889E-04   -0.76727E-04   448   0.566E-02
   1 F= -.66046342E+03 E0= -.66046342E+03  d E =-.266803E-13

  free  energy   TOTEN  =      -660.46341560 eV
  energy  without entropy=     -660.46341560  energy(sigma->0) =     -660.46341560
```

At this charge every ion could keep its nominal one. It started from the perfect crystal's positions, slightly shaken. In 6 steps F fell by 0.42 eV, E0 ended at −660.4634 eV, and the largest force ended at 0.035 eV/Å. Its electrons are even in number, and this run had no unpaired spins. The relaxation and the second sampling of k took 9 min of wall time on 16 CPU cores.

Its atoms are Na 1, Cl 2 to 37, Ca 38 to 41, Rb 42 to 53, Sr 54 to 57 and Cd 58 to 60. These are the relaxed atoms nearest to the defect, and any others that moved far.

| Atom | From the defect (Å) | Offset x, y, z (Å) | Moved (Å) |
|---|---|---|---|
| Na1 (the defect's) | 0.00 | 0.00 0.00 0.00 | 0.01 |
| Cl24 | 2.67 | −2.62 −0.04 0.50 | 0.08 |
| Cl6 | 2.68 | 2.62 0.02 −0.56 | 0.08 |
| Cl30 | 2.71 | 0.00 −2.71 −0.03 | 0.08 |
| Cl5 | 2.74 | 0.54 −0.04 2.69 | 0.13 |
| Cl20 | 2.75 | −0.03 2.75 0.02 | 0.09 |
| Cl28 | 2.77 | −0.52 0.04 −2.71 | 0.12 |
| Rb44 | 4.25 | 2.16 2.57 −2.61 | 0.10 |
| Rb49 | 4.31 | 2.55 2.57 2.33 | 0.26 |
| Rb43 | 4.34 | −2.42 2.56 2.54 | 0.14 |
| Rb50 | 4.35 | −2.57 2.60 −2.36 | 0.28 |
| Rb46 | 4.37 | −2.43 −2.64 2.48 | 0.17 |
| Rb52 | 4.44 | 2.45 −2.70 2.54 | 0.13 |
| Rb51 | 4.46 | −2.47 −2.68 −2.57 | 0.14 |

VASP's levels round the last filled one were these, in eV.

```
 k-point     1 :       0.2300   -0.1050   -0.1250
  band No.  band energies     occupation
    225      -2.0444      2.00000
    226      -2.0278      2.00000
    227      -1.9668      2.00000
    228      -1.9255      2.00000
    229      -1.9121      2.00000
    230      -1.8783      2.00000
    231       3.1622      0.00000
    232       3.5222      0.00000
    233       3.9242      0.00000
    234       4.4582      0.00000
    235       4.6763      0.00000
    236       4.7427      0.00000
```

The mean potential at the atoms differs from the perfect cell's so that +0.001 eV is added to each, and the perfect cell's highest filled level, −1.996 eV, is taken away. The shares are from VASP's projections on the atoms.

| Band | Level (eV) | Filling | Atoms spanned | Largest shares |
|---|---|---|---|---|
| 230 | 0.12 | 1.00 | 7.7 | Cl6 25%, Cl24 17%, Cl5 15% |
| 231 | 5.16 | 0.00 | 5.8 | Cd59 32%, Cd58 24%, Cl37 4% |

VASP's potentials at the atoms were these, in eV.

```
       1 -52.6064       2 -98.0076       3 -98.0317       4 -98.0737       5 -97.7546
       6 -97.4601       7 -98.0632       8 -98.0974       9 -98.0963      10 -97.9522
      11 -98.1059      12 -97.9906      13 -98.0733      14 -97.9219      15 -97.9669
      16 -98.0626      17 -97.9986      18 -97.9440      19 -98.0450      20 -97.7006
      21 -98.0792      22 -98.0989      23 -97.9680      24 -97.4474      25 -98.0972
      26 -98.0991      27 -98.1193      28 -97.7758      29 -98.0492      30 -97.6583
      31 -98.0648      32 -97.9442      33 -97.9690      34 -97.9705      35 -97.9559
      36 -97.9360      37 -98.0589      38 -52.3171      39 -52.1732      40 -52.5389
      41 -52.4639      42 -16.7940      43 -16.7087      44 -16.6667      45 -16.7205
      46 -16.6790      47 -16.7166      48 -16.7508      49 -16.7596      50 -16.6788
      51 -16.7351      52 -16.7053      53 -16.7275      54 -44.4490      55 -44.4261
      56 -44.3096      57 -44.4471      58 -46.3566      59 -46.4156      60 -46.3853
```

The point-charge model gives +0.153 eV for the images. Beyond 5.23 Å the 40 far atoms' potentials differ from the model's by +0.002 V, with a scatter of 0.032 V. So E_corr = 0.153 − (−1)(0.002) = +0.155 eV.

E_defect − E_perfect = −660.4634 − (−675.9502) = 15.487 eV.

With the second sampling of k the same atoms gave this.

```
   1 F= -.66045850E+03 E0= -.66045850E+03  d E =-.133685E-60
```

There the difference is −660.4585 − (−675.9436) = 15.485 eV. The error bar is √(0.002² + 0.032² + 0.002²), which is rounded to 0.03 eV.

Against the pure elements, with E_F = 0, E_f = 15.487 + (0.155) + (−19.721) − (−3.280) + (−1)(−2.502) = 1.70 ± 0.03 eV. It becomes 1.70 + (−4.00) − (−4.12) = 1.82 eV when Cl-rich and 1.70 + (0.03) − (−2.10) = 3.83 eV when Cl-poor.

##### Its transition levels

Only charge −1 counts as a state of its own, so no level is found.

#### The H interstitial, from void 3

##### Charge +1

VASP printed this energy after each step of the relaxation, in eV, and then these last iterations.

```
   1 F= -.67411201E+03 E0= -.67410613E+03  d E =-.117693E-01
   1 F= -.67510657E+03 E0= -.67510656E+03  d E =-.675107E+03
   2 F= -.67613372E+03 E0= -.67613372E+03  d E =-.676134E+03
   3 F= -.67723277E+03 E0= -.67723277E+03  d E =-.677233E+03
   4 F= -.67781808E+03 E0= -.67781808E+03  d E =-.677818E+03
   5 F= -.67820237E+03 E0= -.67820237E+03  d E =-.678202E+03
   6 F= -.67840676E+03 E0= -.67840676E+03  d E =-.678407E+03
   7 F= -.67854323E+03 E0= -.67854323E+03  d E =-.678543E+03
   8 F= -.67865552E+03 E0= -.67865552E+03  d E =-.678656E+03
   9 F= -.67869764E+03 E0= -.67869764E+03  d E =-.678698E+03
  10 F= -.67872034E+03 E0= -.67872034E+03  d E =-.678720E+03
  11 F= -.67873989E+03 E0= -.67873989E+03  d E =-.678740E+03
  12 F= -.67875613E+03 E0= -.67875613E+03  d E =-.678756E+03
  13 F= -.67876897E+03 E0= -.67876897E+03  d E =-.678769E+03
  14 F= -.67877545E+03 E0= -.67877545E+03  d E =-.678775E+03
  15 F= -.67878190E+03 E0= -.67878190E+03  d E =-.678782E+03
  16 F= -.67878607E+03 E0= -.67878607E+03  d E =-.678786E+03
  17 F= -.67879023E+03 E0= -.67879023E+03  d E =-.678790E+03
  18 F= -.67879348E+03 E0= -.67879348E+03  d E =-.678793E+03
   1 F= -.67879545E+03 E0= -.67879545E+03  d E =-.218970E-43
   1 F= -.67872080E+03 E0= -.67872080E+03  d E =-.502186E-37
   1 F= -.67879746E+03 E0= -.67879746E+03  d E =-.475260E-43

       N       E                     dE             d eps       ncg     rms          rms(c)
...
DAV:   7    -0.678809470045E+03    0.30142E-01   -0.10766E-01   512   0.652E-01    0.873E-01
DAV:   8    -0.678803364463E+03    0.61056E-02   -0.19852E-02   512   0.366E-01    0.444E-01
DAV:   9    -0.678801276907E+03    0.20876E-02   -0.13227E-02   656   0.272E-01    0.355E-01
DAV:  10    -0.678797579696E+03    0.36972E-02   -0.48960E-03   576   0.344E-01    0.124E-01
DAV:  11    -0.678797421892E+03    0.15780E-03   -0.69504E-03   512   0.194E-01    0.144E-01
DAV:  12    -0.678797460832E+03   -0.38939E-04   -0.10288E-03   488   0.655E-02
   1 F= -.67879746E+03 E0= -.67879746E+03  d E =-.475260E-43

  free  energy   TOTEN  =      -678.79746083 eV
  energy  without entropy=     -678.79746083  energy(sigma->0) =     -678.79746083
```

At this charge every ion could keep its nominal one. It started from PET-MAD's structure, slightly shaken. In 22 steps F fell by 4.69 eV, E0 ended at −678.7975 eV, and the largest force ended at 0.089 eV/Å. Its electrons are even in number, and this run had no unpaired spins. The relaxation and the second sampling of k took 39 min of wall time on 16 CPU cores.

Its atoms are H 1, Cl 2 to 37, Ca 38 to 41, Rb 42 to 53, Sr 54 to 57 and Cd 58 to 61. These are the relaxed atoms nearest to the defect, and any others that moved far.

| Atom | From the defect (Å) | Offset x, y, z (Å) | Moved (Å) |
|---|---|---|---|
| H1 (the defect's) | 0.00 | 0.00 0.00 0.00 |  |
| Cl26 | 1.38 | 0.30 1.17 0.67 | 0.33 |
| Cl29 | 1.84 | −0.34 −1.17 −1.37 | 0.65 |
| Sr55 | 2.76 | −0.56 1.61 −2.17 | 0.25 |
| Rb47 | 3.08 | 2.62 −1.50 0.62 | 0.56 |
| Rb53 | 3.50 | −3.15 −1.35 0.67 | 0.15 |
| Cl31 | 3.53 | −0.60 −1.22 3.26 | 0.13 |
| Cl25 | 3.77 | −3.23 1.42 −1.33 | 0.08 |
| Cl7 | 3.78 | 2.19 1.43 −2.72 | 0.05 |
| Cd60 | 3.79 | −0.58 1.40 3.47 | 0.21 |
| Cl27 | 4.10 | −2.93 1.44 2.48 | 0.11 |
| Cl34 | 4.27 | −1.17 −4.05 0.67 | 0.12 |
| Cl8 | 4.32 | 4.03 1.49 0.42 | 0.10 |
| Cl9 | 4.48 | 1.96 1.35 3.80 | 0.19 |
| Cl21 | 4.96 | −0.40 4.00 2.91 | 0.35 |
| Rb50 | 8.09 | −3.26 4.16 6.12 | 0.31 |

VASP's levels round the last filled one were these, in eV.

```
 k-point     1 :       0.2300   -0.1050   -0.1250
  band No.  band energies     occupation
    227      -2.0447      2.00000
    228      -2.0338      2.00000
    229      -2.0250      2.00000
    230      -2.0065      2.00000
    231      -2.0018      2.00000
    232      -1.9781      2.00000
    233       2.8949      0.00000
    234       3.2126      0.00000
    235       3.6451      0.00000
    236       4.0594      0.00000
    237       4.3017      0.00000
    238       4.6225      0.00000
```

The mean potential at the atoms differs from the perfect cell's so that +0.006 eV is added to each, and the perfect cell's highest filled level, −1.996 eV, is taken away. The shares are from VASP's projections on the atoms.

| Band | Level (eV) | Filling | Atoms spanned | Largest shares |
|---|---|---|---|---|
| 232 | 0.02 | 1.00 | 19 | Cl5 10%, Cl6 10%, Cl32 9% |
| 233 | 4.90 | 0.00 | 9.7 | Cd61 23%, Cd58 16%, Cd60 12% |

VASP's potentials at the atoms were these, in eV.

```
       1 -41.7881       2 -97.8901       3 -97.8056       4 -98.0221       5 -98.0617
       6 -97.8907       7 -98.0202       8 -98.0405       9 -98.1125      10 -97.8627
      11 -98.0076      12 -97.8319      13 -97.9659      14 -97.7832      15 -97.8588
      16 -97.9707      17 -97.9339      18 -97.8028      19 -97.9349      20 -97.9879
      21 -98.0552      22 -98.0755      23 -98.0887      24 -97.8835      25 -98.0539
      26 -99.9541      27 -98.1240      28 -98.1984      29 -98.7543      30 -98.0436
      31 -97.9893      32 -97.7283      33 -97.7940      34 -97.8115      35 -97.8510
      36 -97.7643      37 -97.9998      38 -52.2568      39 -52.3601      40 -52.4343
      41 -52.2584      42 -16.6674      43 -16.5487      44 -16.5175      45 -16.4976
      46 -16.5562      47 -16.6057      48 -16.5569      49 -16.6713      50 -16.4539
      51 -16.4677      52 -16.5247      53 -16.5593      54 -44.4117      55 -44.7254
      56 -44.2484      57 -44.4733      58 -46.3629      59 -46.2921      60 -46.5554
      61 -46.3803
```

The point-charge model gives +0.153 eV for the images. Beyond 5.23 Å the 40 far atoms' potentials differ from the model's by −0.018 V, with a scatter of 0.057 V. So E_corr = 0.153 − (+1)(−0.018) = +0.171 eV.

E_defect − E_perfect = −678.7975 − (−675.9502) = −2.847 eV.

With the second sampling of k the same atoms gave this.

```
   1 F= -.67878942E+03 E0= -.67878942E+03  d E =-.158036E-14
```

There the difference is −678.7894 − (−675.9436) = −2.846 eV. The error bar is √(0.001² + 0.057² + 0.004²), which is rounded to 0.06 eV.

Against the pure elements, with E_F = 0, E_f = −2.847 + (0.171) − (−3.397) + (+1)(−2.502) = −1.78 ± 0.06 eV. It becomes −1.78 − (−1.08) = −0.70 eV when Cl-rich and −1.78 − (0.00) = −1.78 eV when Cl-poor.

##### Charge 0

VASP printed this energy after each step of the relaxation, in eV, and then these last iterations.

```
   1 F= -.67657497E+03 E0= -.67657497E+03  d E =-.180664E-19  mag=     1.0000
   1 F= -.67699398E+03 E0= -.67699398E+03  d E =-.676994E+03  mag=     1.0000
   2 F= -.67706825E+03 E0= -.67706825E+03  d E =-.677068E+03  mag=     1.0000
   3 F= -.67708496E+03 E0= -.67708496E+03  d E =-.677085E+03  mag=     1.0000
   4 F= -.67709296E+03 E0= -.67709296E+03  d E =-.677093E+03  mag=     1.0000
   5 F= -.67709725E+03 E0= -.67709725E+03  d E =-.677097E+03  mag=     1.0000
   6 F= -.67709917E+03 E0= -.67709917E+03  d E =-.677099E+03  mag=     1.0000
   7 F= -.67710285E+03 E0= -.67710285E+03  d E =-.677103E+03  mag=     1.0000
   1 F= -.67710442E+03 E0= -.67710442E+03  d E =-.237160E-38  mag=     1.0000

       N       E                     dE             d eps       ncg     rms          rms(c)
...
DAV:   5    -0.677106316790E+03    0.45852E-03   -0.50976E-03  1176   0.187E-01    0.238E-01
DAV:   6    -0.677105711155E+03    0.60564E-03   -0.67224E-04   976   0.855E-02    0.119E-01
DAV:   7    -0.677104926668E+03    0.78449E-03   -0.78632E-04   888   0.140E-01    0.942E-02
DAV:   8    -0.677104675117E+03    0.25155E-03   -0.96896E-04   984   0.996E-02    0.993E-02
DAV:   9    -0.677104527964E+03    0.14715E-03   -0.77494E-04   912   0.895E-02    0.506E-02
DAV:  10    -0.677104416646E+03    0.11132E-03   -0.19351E-04   640   0.643E-02
   1 F= -.67710442E+03 E0= -.67710442E+03  d E =-.237160E-38  mag=     1.0000

  free  energy   TOTEN  =      -677.10441665 eV
  energy  without entropy=     -677.10441665  energy(sigma->0) =     -677.10441665
```

It has 1 electron more than the nominal charges would give. It started from PET-MAD's structure, with the bonds round one or two ions bent to hold the extra charge, slightly shaken. In 9 steps F fell by 0.53 eV, E0 ended at −677.1044 eV, and the largest force ended at 0.021 eV/Å. The cell's moment is 1.00 μB. The relaxation and the second sampling of k took 15 min of wall time on 16 CPU cores.

Its atoms are H 1, Cl 2 to 37, Ca 38 to 41, Rb 42 to 53, Sr 54 to 57 and Cd 58 to 61. These are the relaxed atoms nearest to the defect, and any others that moved far or hold much spin, with the moments that VASP found in their spheres.

| Atom | From the defect (Å) | Offset x, y, z (Å) | Moved (Å) | Moment (μB) |
|---|---|---|---|---|
| H1 (the defect's) | 0.00 | 0.00 0.00 0.00 |  | 0.36 |
| Cl29 | 2.56 | 0.41 −0.66 −2.44 | 0.42 | 0.07 |
| Cl26 | 2.68 | 1.09 2.32 0.76 | 0.22 | 0.05 |
| Rb53 | 2.85 | −2.72 −0.66 0.54 | 0.35 | 0.01 |
| Sr55 | 2.90 | 0.33 2.11 −1.97 | 0.06 | 0.00 |
| Rb47 | 3.00 | 2.86 −0.64 0.62 | 0.11 | 0.01 |
| Cl34 | 3.15 | −0.43 −3.07 0.57 | 0.23 | 0.01 |
| Cl31 | 3.36 | 0.40 −0.54 3.29 | 0.07 | 0.01 |
| Cl25 | 3.47 | −2.44 2.02 −1.42 | 0.09 | 0.00 |
| Cl27 | 3.86 | −2.13 2.02 2.50 | 0.02 | 0.00 |
| Cd60 | 3.90 | 0.34 2.12 3.26 | 0.04 | 0.00 |
| Sr57 | 4.06 | 0.34 −3.45 −2.12 | 0.02 | 0.00 |
| Ca41 | 4.55 | 0.30 −3.27 3.14 | 0.06 | 0.00 |
| Cl7 | 4.62 | 3.03 2.10 −2.77 | 0.06 | 0.00 |

VASP's levels round the last filled one were these, in eV.

```
 spin component 1
 k-point     1 :       0.2300   -0.1050   -0.1250
  band No.  band energies     occupation
    228      -2.0734      1.00000
    229      -2.0594      1.00000
    230      -2.0300      1.00000
    231      -2.0187      1.00000
    232      -1.9847      1.00000
    233      -1.4477      1.00000
    234       2.9173      0.00000
    235       3.3047      0.00000
    236       3.7003      0.00000
    237       4.1034      0.00000
    238       4.5590      0.00000
    239       4.7069      0.00000
 spin component 2
 k-point     1 :       0.2300   -0.1050   -0.1250
  band No.  band energies     occupation
    227      -2.0831      1.00000
    228      -2.0685      1.00000
    229      -2.0546      1.00000
    230      -2.0278      1.00000
    231      -2.0164      1.00000
    232      -1.9820      1.00000
    233       1.9462      0.00000
    234       2.9284      0.00000
    235       3.3102      0.00000
    236       3.7051      0.00000
    237       4.1076      0.00000
    238       4.5714      0.00000
```

The mean potential at the atoms differs from the perfect cell's so that −0.008 eV is added to each, and the perfect cell's highest filled level, −1.996 eV, is taken away. The shares are from VASP's projections on the atoms.

| Spin | Band | Level (eV) | Filling | Atoms spanned | Largest shares |
|---|---|---|---|---|---|
| up | 233 | 0.54 | 1.00 | 4.1 | Cl29 31%, H1 30%, Cl26 23% |
| up | 234 | 4.90 | 0.00 | 9 | Cd61 24%, Cd58 18%, Cd59 8% |
| down | 232 | 0.01 | 1.00 | 18 | Cl5 11%, Cl28 9%, Cl6 9% |
| down | 233 | 3.93 | 0.00 | 3.2 | H1 52%, Cl29 14%, Cl26 10% |

E_defect − E_perfect = −677.1044 − (−675.9502) = −1.154 eV.

With the second sampling of k the same atoms gave this.

```
   1 F= -.67710423E+03 E0= -.67710423E+03  d E =-.250671E-13  mag=     1.0001
```

There the difference is −677.1042 − (−675.9436) = −1.161 eV. The error bar is √(0.006² + 0.001²), which is rounded to 0.01 eV.

Against the pure elements, with E_F = 0, E_f = −1.154 − (−3.397) = 2.24 ± 0.01 eV. It becomes 2.24 − (−1.08) = 3.33 eV when Cl-rich and 2.24 − (0.00) = 2.24 eV when Cl-poor.

##### Charge −1

VASP printed this energy after each step of the relaxation, in eV, and then these last iterations.

```
   1 F= -.67592128E+03 E0= -.67592128E+03  d E =-.114839E-40
   1 F= -.67619467E+03 E0= -.67619467E+03  d E =-.676195E+03
   2 F= -.67625630E+03 E0= -.67625630E+03  d E =-.676256E+03
   3 F= -.67631632E+03 E0= -.67631632E+03  d E =-.676316E+03
   4 F= -.67634565E+03 E0= -.67634565E+03  d E =-.676346E+03
   5 F= -.67637570E+03 E0= -.67637570E+03  d E =-.676376E+03
   6 F= -.67640823E+03 E0= -.67640823E+03  d E =-.676408E+03
   7 F= -.67645070E+03 E0= -.67645070E+03  d E =-.676451E+03
   8 F= -.67649309E+03 E0= -.67649309E+03  d E =-.676493E+03
   9 F= -.67654418E+03 E0= -.67654418E+03  d E =-.676544E+03
  10 F= -.67658238E+03 E0= -.67658238E+03  d E =-.676582E+03
  11 F= -.67662961E+03 E0= -.67662961E+03  d E =-.676630E+03
  12 F= -.67665574E+03 E0= -.67665574E+03  d E =-.676656E+03
  13 F= -.67667407E+03 E0= -.67667407E+03  d E =-.676674E+03
  14 F= -.67668783E+03 E0= -.67668783E+03  d E =-.676688E+03
  15 F= -.67669563E+03 E0= -.67669563E+03  d E =-.676696E+03
  16 F= -.67670288E+03 E0= -.67670288E+03  d E =-.676703E+03
  17 F= -.67670839E+03 E0= -.67670839E+03  d E =-.676708E+03
  18 F= -.67671304E+03 E0= -.67671304E+03  d E =-.676713E+03
  19 F= -.67671631E+03 E0= -.67671631E+03  d E =-.676716E+03
   1 F= -.67671961E+03 E0= -.67671961E+03  d E =-.902386E-60
   1 F= -.67672300E+03 E0= -.67672300E+03  d E =-.146344E-11

       N       E                     dE             d eps       ncg     rms          rms(c)
...
DAV:   8    -0.676725300911E+03    0.13381E-02   -0.13025E-02   552   0.227E-01    0.517E-01
DAV:   9    -0.676724707727E+03    0.59318E-03   -0.32597E-03   592   0.111E-01    0.238E-01
DAV:  10    -0.676723138784E+03    0.15689E-02   -0.22283E-03   576   0.249E-01    0.959E-02
DAV:  11    -0.676722947883E+03    0.19090E-03   -0.49299E-03   560   0.193E-01    0.838E-02
DAV:  12    -0.676723022175E+03   -0.74292E-04   -0.12439E-03   488   0.692E-02    0.762E-02
DAV:  13    -0.676722999443E+03    0.22732E-04   -0.13695E-04   296   0.233E-02
   1 F= -.67672300E+03 E0= -.67672300E+03  d E =-.146344E-11

  free  energy   TOTEN  =      -676.72299944 eV
  energy  without entropy=     -676.72299944  energy(sigma->0) =     -676.72299944
```

It has 2 electrons more than the nominal charges would give. It started from PET-MAD's structure, slightly shaken. In 22 steps F fell by 0.80 eV, E0 ended at −676.7230 eV, and the largest force ended at 0.044 eV/Å. Its electrons are even in number, and this run had no unpaired spins. The relaxation and the second sampling of k took 25 min of wall time on 16 CPU cores.

Its atoms are H 1, Cl 2 to 37, Ca 38 to 41, Rb 42 to 53, Sr 54 to 57 and Cd 58 to 61. These are the relaxed atoms nearest to the defect, and any others that moved far.

| Atom | From the defect (Å) | Offset x, y, z (Å) | Moved (Å) |
|---|---|---|---|
| H1 (the defect's) | 0.00 | 0.00 0.00 0.00 |  |
| Sr57 | 2.45 | −0.06 −2.16 −1.16 | 0.71 |
| Sr55 | 2.47 | −0.05 2.22 −1.08 | 0.52 |
| Rb47 | 2.98 | 2.51 −0.05 1.60 | 0.08 |
| Cl29 | 2.98 | −0.27 0.08 −2.97 | 1.96 |
| Rb53 | 3.07 | −2.64 −0.05 1.58 | 0.14 |
| Cl34 | 3.30 | −0.74 −2.82 1.56 | 0.12 |
| Cl26 | 3.32 | 0.63 2.80 1.68 | 0.11 |
| Cl19 | 3.86 | 2.65 −2.77 −0.45 | 0.13 |
| Cl25 | 3.93 | −2.82 2.69 −0.54 | 0.11 |
| Cl7 | 4.09 | 2.67 2.53 −1.79 | 0.11 |
| Cl31 | 4.13 | −0.10 0.01 4.13 | 0.16 |
| Cl37 | 4.28 | −2.80 −2.74 −1.71 | 0.07 |
| Rb46 | 4.79 | 2.79 −0.09 −3.89 | 0.26 |
| Cl35 | 4.97 | 0.70 −3.14 −3.79 | 0.33 |
| Rb52 | 4.99 | −3.28 −0.10 −3.77 | 0.52 |
| Cl23 | 5.11 | −0.30 3.47 −3.74 | 0.98 |
| Rb49 | 6.71 | −2.67 5.40 −2.95 | 0.76 |
| Cl2 | 8.67 | −0.06 5.30 −6.86 | 0.67 |

These pairs are much closer than any of their kind in the perfect crystal: Sr–Sr at 4.38 Å.

VASP's levels round the last filled one were these, in eV.

```
 k-point     1 :       0.2300   -0.1050   -0.1250
  band No.  band energies     occupation
    228      -1.9944      2.00000
    229      -1.9699      2.00000
    230      -1.9382      2.00000
    231      -1.9050      2.00000
    232      -1.7216      2.00000
    233      -0.3797      2.00000
    234       2.8336      0.00000
    235       3.2319      0.00000
    236       3.5948      0.00000
    237       4.0040      0.00000
    238       4.4556      0.00000
    239       4.6173      0.00000
```

The mean potential at the atoms differs from the perfect cell's so that +0.001 eV is added to each, and the perfect cell's highest filled level, −1.996 eV, is taken away. The shares are from VASP's projections on the atoms.

| Band | Level (eV) | Filling | Atoms spanned | Largest shares |
|---|---|---|---|---|
| 232 | 0.27 | 1.00 | 4.7 | Cl23 33%, Cl29 27%, Cl35 15% |
| 233 | 1.62 | 1.00 | 2.9 | H1 56%, Cl29 13%, Sr57 6% |
| 234 | 4.83 | 0.00 | 8.8 | Cd61 25%, Cd58 17%, Cd60 8% |

VASP's potentials at the atoms were these, in eV.

```
       1 -34.2764       2 -97.8156       3 -98.0570       4 -97.7196       5 -98.1443
       6 -98.1309       7 -98.0861       8 -98.1025       9 -98.2025      10 -97.8751
      11 -97.8725      12 -97.8571      13 -98.1314      14 -97.9848      15 -97.9789
      16 -98.0615      17 -98.0894      18 -97.8889      19 -98.1055      20 -97.9817
      21 -98.0931      22 -97.7134      23 -97.5205      24 -98.0362      25 -98.2594
      26 -97.9026      27 -98.2432      28 -98.1104      29 -97.5271      30 -98.2119
      31 -98.1072      32 -97.9790      33 -97.9629      34 -97.7763      35 -97.6282
      36 -97.8954      37 -98.0277      38 -52.4063      39 -52.5287      40 -52.5557
      41 -52.4476      42 -16.5674      43 -16.6216      44 -16.6507      45 -16.7030
      46 -16.6661      47 -16.6207      48 -16.7692      49 -16.3496      50 -16.6124
      51 -16.6635      52 -16.5578      53 -16.7269      54 -44.5072      55 -44.3011
      56 -44.4753      57 -44.3146      58 -46.4543      59 -46.4058      60 -46.4821
      61 -46.5552
```

The point-charge model gives +0.153 eV for the images. Beyond 5.23 Å the 40 far atoms' potentials differ from the model's by −0.041 V, with a scatter of 0.130 V. So E_corr = 0.153 − (−1)(−0.041) = +0.112 eV.

E_defect − E_perfect = −676.7230 − (−675.9502) = −0.773 eV.

With the second sampling of k the same atoms gave this.

```
   1 F= -.67672830E+03 E0= -.67672830E+03  d E =-.443860E-15
```

There the difference is −676.7283 − (−675.9436) = −0.785 eV. The error bar is √(0.012² + 0.130² + 0.003²), which is rounded to 0.13 eV.

Against the pure elements, with E_F = 0, E_f = −0.773 + (0.112) − (−3.397) + (−1)(−2.502) = 5.24 ± 0.13 eV. It becomes 5.24 − (−1.08) = 6.32 eV when Cl-rich and 5.24 − (0.00) = 5.24 eV when Cl-poor.

##### Its transition levels

Its lowest states cross where E_F = (5.24 − (−1.78))/2 = 3.51 eV, from +1 to −1.

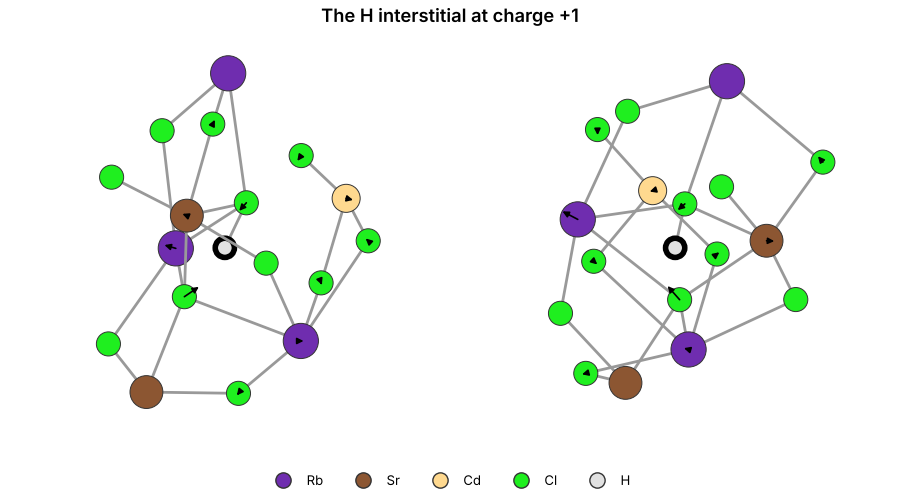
The relaxed atoms within 4.9 Å of the H interstitial at charge +1, in two views. The defect's own atom has a thick black ring. An arrow starts at an atom's new place and shows the move that brought it there, at true scale, where that is over 0.1 Å.

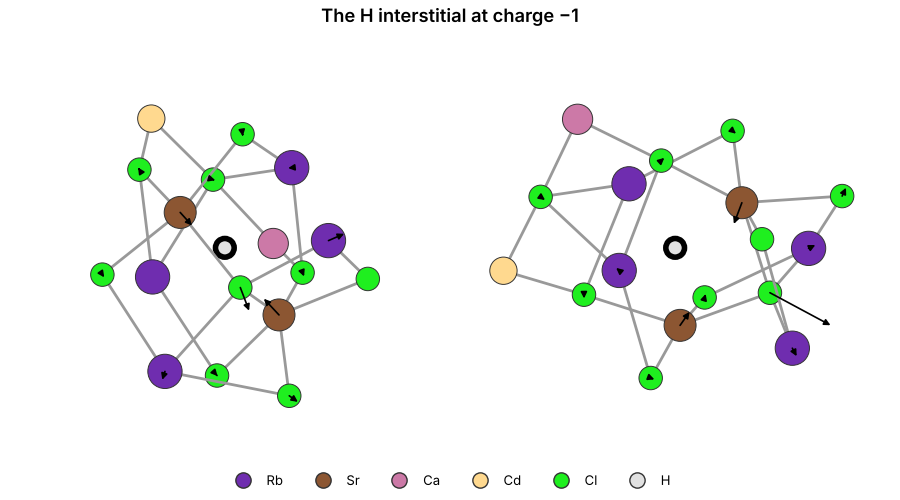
The relaxed atoms within 5.0 Å of the H interstitial at charge −1, in two views. The defect's own atom has a thick black ring. An arrow starts at an atom's new place and shows the move that brought it there, at true scale, where that is over 0.1 Å.

### All the dopants' energies

| Dopant | Charge | Cl-rich (eV) | Cl-poor (eV) | Error bar (eV) |
|---|---|---|---|---|
| Na-on-Ca substitute | −1 | 1.90 | 3.91 | 0.04 |
| Ag-on-Sr substitute | +1 | −1.41 | 1.49 | 0.10 |
| Ag-on-Sr substitute | 0 | −0.26 | 2.63 | 0.02 |
| Ag-on-Sr substitute | −1 | 1.58 | 4.47 | 0.06 |
| S-on-Cl substitute | +1 | 1.01 | 0.54 | 0.05 |
| S-on-Cl substitute | 0 | 2.77 | 2.31 | 0.01 |
| S-on-Cl substitute | −1 | 5.32 | 4.86 | 0.04 |
| La-on-Ca substitute | +1 | −1.03 | −3.05 | 0.04 |
| La-on-Ca substitute | 0 | 4.05 | 2.04 | 0.03 |
| La-on-Ca substitute | −1 | 8.51 | 6.50 | 0.20 |
| Y-on-Cd substitute | +1 | −1.85 | −3.86 | 0.05 |
| Y-on-Cd substitute | 0 | 3.23 | 1.21 | 0.01 |
| Y-on-Cd substitute | −1 | 7.67 | 5.65 | 0.19 |
| Na-on-Cd substitute | −1 | 1.82 | 3.83 | 0.03 |
| H interstitial | +1 | −0.70 | −1.78 | 0.06 |
| H interstitial | 0 | 3.33 | 2.24 | 0.01 |
| H interstitial | −1 | 6.32 | 5.24 | 0.13 |

These are for a Fermi level at the valence band's top. A value that stays negative at the crystal's own Fermi level means that the dopant would alloy with it, or form a compound that wasn't counted.

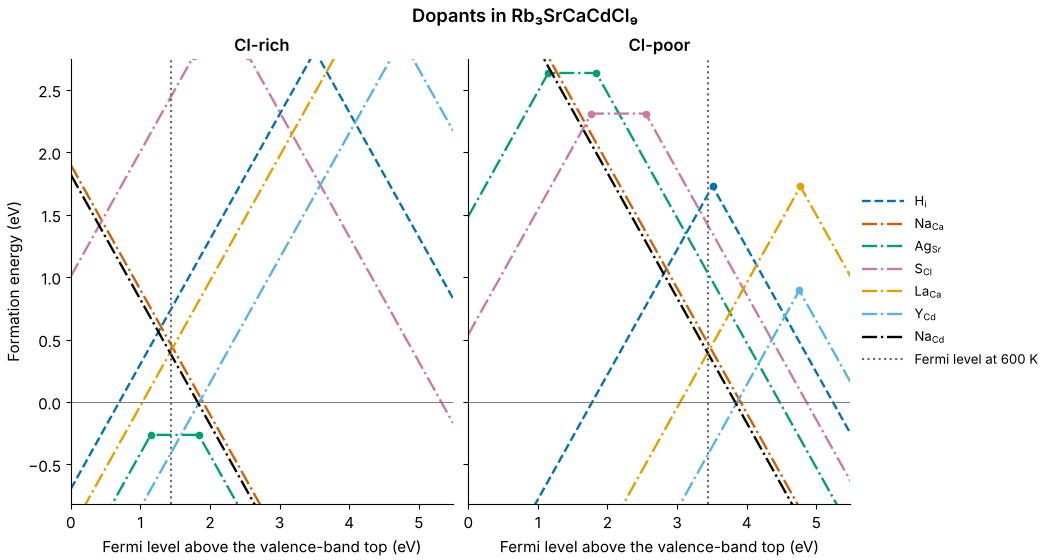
Each dopant's formation energy against the Fermi level, in the lowest of the charge states that gave an energy, under Cl-rich and Cl-poor conditions. A line's slope is the charge, and a dot is a transition level. Each dopant is as rich as its element and the binaries that were calculated allow, and its subscript is the site that it takes, or i between the sites. The dotted line is the Fermi level at which the undoped crystal is neutral at 600 K. Lines above 2.7 eV or below −0.8 eV are cut off.

| Dopant | Transition levels (eV above the valence band's top) |
|---|---|
| Na-on-Ca substitute | −1 throughout, of the charges tried |
| Ag-on-Sr substitute | (+1/0) at 1.15 ± 0.09; (0/−1) at 1.84 ± 0.05 |
| S-on-Cl substitute | (+1/0) at 1.77 ± 0.05; (0/−1) at 2.55 ± 0.04 |
| La-on-Ca substitute | (+1/−1) at 4.77 ± 0.10; at −1 an electron is mainly on a host Cd |
| Y-on-Cd substitute | (+1/−1) at 4.76 ± 0.10; at −1 an electron is mainly on a host Cd |
| Na-on-Cd substitute | −1 throughout, of the charges tried |
| H interstitial | (+1/−1) at 3.51 ± 0.07 |

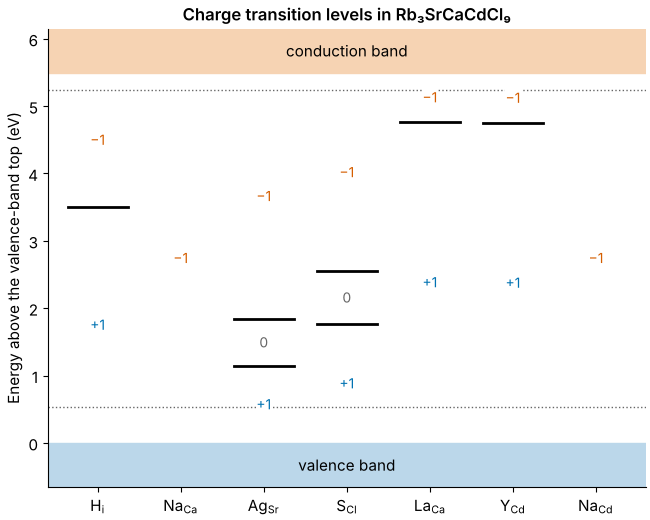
Each dopant's transition levels in the gap, as black bars, with the charge that it takes for a Fermi level between them. Only some charges were tried, so a level can be missing, most of all for a dear defect. One without a bar keeps one of those charges across the gap, and a range too narrow for a label has none. The band edges are HSE06's, and the dotted lines are those of r²SCAN+rVV10.

### What doping would give

For each dopant the neutrality of the crystal was solved again, with 1.0×10¹⁸ of its atoms per cm³ put in whether or not they would dissolve. The native defects reach equilibrium with them at 600 K, and all are then frozen and cooled to 300 K. Where native defects are cheap they take up a dopant's charge, and the carriers stay near the undoped crystal's, which has under 1 holes and under 1 electrons per cm³ when Cl-rich and under 1 holes and under 1 electrons per cm³ when Cl-poor. Electrons are taken to trap themselves, by 0.19 ± 0.05 eV with HSE06's edge, though with the semilocal edge they wouldn't, and those that have aren't counted as free.

| Dopant | Condition | Fermi level at 600 K (eV) | Commonest native defect (cm⁻³) | Fermi level at 300 K (eV) | Free holes (cm⁻³) | Free electrons (cm⁻³) | Self-trapped carriers (cm⁻³) | The sought free carrier, middle 68% of 150 draws from the error bars |
|---|---|---|---|---|---|---|---|---|
| Na-on-Ca substitute | Cl-rich | 1.17 | Ca-on-Sr antisite, 5.6×10²⁰ | 1.28 | under 1 | under 1 | under 1 | holes, under 1 to 4.7×10⁰ |
| Na-on-Ca substitute | Cl-poor | 3.18 | Ca-on-Sr antisite, 5.6×10²⁰ | 3.30 | under 1 | under 1 | under 1 | holes, under 1 |
| Ag-on-Sr substitute | Cl-rich | 1.45 | Ca-on-Sr antisite, 5.6×10²⁰ | 1.40 | under 1 | under 1 | under 1 | holes, under 1 |
| Ag-on-Sr substitute | Cl-poor | 3.18 | Ca-on-Sr antisite, 5.6×10²⁰ | 3.30 | under 1 | under 1 | under 1 | holes, under 1 |
| S-on-Cl substitute | Cl-rich | 1.70 | Ca-on-Sr antisite, 5.6×10²⁰ | 1.73 | under 1 | under 1 | under 1 | holes, under 1 |
| S-on-Cl substitute | Cl-poor | 3.18 | Ca-on-Sr antisite, 5.6×10²⁰ | 2.86 | under 1 | under 1 | under 1 | holes, under 1 |
| La-on-Ca substitute | Cl-rich | 1.71 | Ca-on-Sr antisite, 5.6×10²⁰ | 1.55 | under 1 | under 1 | under 1 | electrons, under 1 |
| La-on-Ca substitute | Cl-poor | 3.72 | Ca-on-Sr antisite, 5.6×10²⁰ | 3.72 | under 1 | under 1 | under 1 | electrons, under 1 |
| Y-on-Cd substitute | Cl-rich | 1.71 | Ca-on-Sr antisite, 5.6×10²⁰ | 1.55 | under 1 | under 1 | under 1 | electrons, under 1 |
| Y-on-Cd substitute | Cl-poor | 3.72 | Ca-on-Sr antisite, 5.6×10²⁰ | 3.72 | under 1 | under 1 | under 1 | electrons, under 1 |
| Na-on-Cd substitute | Cl-rich | 1.17 | Ca-on-Sr antisite, 5.6×10²⁰ | 1.28 | under 1 | under 1 | under 1 | holes, under 1 to 4.7×10⁰ |
| Na-on-Cd substitute | Cl-poor | 3.18 | Ca-on-Sr antisite, 5.6×10²⁰ | 3.30 | under 1 | under 1 | under 1 | holes, under 1 |
| H interstitial | Cl-rich | 1.71 | Ca-on-Sr antisite, 5.6×10²⁰ | 1.55 | under 1 | under 1 | under 1 | electrons, under 1 |
| H interstitial | Cl-poor | 3.51 | Ca-on-Sr antisite, 5.6×10²⁰ | 3.51 | under 1 | under 1 | under 1 | electrons, under 1 |

### Limits

Each dopant was tried on one site, from one start for each charge, or from two spin states for a second carrier on an anion or in a d shell, and all of hydrogen's charges started from its neutral structure. One that would rather sit elsewhere, or pair with a native defect, could compensate itself, and that wasn't tested. The error bars leave out the cell's size and the functional.
